# Simulated properties of CsRbAgBrF2, polymorph S107

The nominal charges in CsRbAgBrF2 are Cs +1, Rb +1, Ag +1, Br -1 and F -1. A structure search gave the polymorphs and their orderings their names. “The learned potential” is the interatomic potential of that search. PET-MAD and PET-OMat are open learned potentials, and are named wherever they're used. Our DFT code, like VASP, is a plane-wave DFT code. These logs supplement a report on the compound, whose other calculations supply the inputs that aren't derived here.

S130, an ordered state of polymorph S107, as relaxed in r²SCAN+rVV10 with no U, in fractional coordinates:
Pm; a 3.909, b 7.768, c 9.956, α 90.0, β 90.1, γ 90.0
Cs 2c 0.835 0.750 0.024
Rb 1a 0.333 0.000 0.673
Rb 1b 0.332 0.500 0.673
Ag 2c 0.833 0.750 0.405
Br 1a 0.255 0.000 0.319
Br 1b 0.410 0.500 0.319
F 1b 0.334 0.500 0.937
F 2c 0.833 0.750 0.633
F 1a 0.336 0.000 0.938
Cs has 7 Br/F at 2.88–4.17 Å (uncounted ones from 3.90); Rb has 6 Br/F at 2.63–3.54 Å; Ag has 5 Br/F at 2.27–3.10 Å.
By those neighbours, the Cs polyhedra share corners, edges and faces with one another and form sheets; the Rb polyhedra share corners and edges with one another and form sheets; the Ag polyhedra share corners and edges with one another and form sheets. All the bonds between cations and anions together form a three-dimensional network.

A calculation below may use another cell or other axes, or relax the structure again.

## Charges and bonding of CsRbAgBrF2 in polymorph S107

It is one ordered structure, in space group Pm.

Bader's analysis divides space at the surfaces across which the electron density has no gradient, so that each nucleus has a basin. The basins were found in the density of all electrons, rebuilt from the projector-augmented waves, with the weights of Yu and Trinkle in critic2. The smooth valence density was then added up in them, since a grid can't resolve the cusps at the nuclei.

The cell has 12 atoms, and these vectors in Å, which fix the axes x, y and z and all fractional coordinates: a₁ = (3.8950, 0.0000, 0.3253); a₂ = (0.0000, 7.7683, 0.0000); a₃ = (-0.8377, 0.0000, 9.9211). The density is that of r²SCAN+rVV10 in VASP at 600 eV, on a 6×3×3 mesh of k-points, and is tabulated on a grid of 60×120×144 points.

```
       N       E                     dE             d eps       ncg     rms          rms(c)
DAV:   1    -0.184152643120E+03   -0.18415E+03   -0.59052E+00  4224   0.215E+01    0.855E+00
DAV:   2    -0.183996224913E+03    0.15642E+00   -0.11248E+00  4416   0.933E+00    0.779E+00
DAV:   3    -0.183889367899E+03    0.10686E+00   -0.35228E-01  4840   0.476E+00    0.436E+00
DAV:   4    -0.183888461222E+03    0.90668E-03   -0.57626E-02  4376   0.185E+00    0.143E+00
DAV:   5    -0.183870349631E+03    0.18112E-01   -0.20164E-02  4984   0.113E+00    0.242E+00
DAV:   6    -0.183855976209E+03    0.14373E-01   -0.18771E-02  4720   0.165E+00    0.726E-01
DAV:   7    -0.183852024853E+03    0.39514E-02   -0.10754E-02  4424   0.783E-01    0.735E-01
DAV:   8    -0.183852031869E+03   -0.70160E-05   -0.24238E-03  4704   0.424E-01    0.706E-01
DAV:   9    -0.183851750369E+03    0.28150E-03   -0.13262E-03  4520   0.368E-01    0.392E-01
DAV:  10    -0.183851776766E+03   -0.26398E-04   -0.44836E-04  4816   0.117E-01    0.397E-01
DAV:  11    -0.183851781460E+03   -0.46935E-05   -0.55485E-05  4280   0.991E-02    0.336E-01
DAV:  12    -0.183851783282E+03   -0.18220E-05   -0.28934E-05  3632   0.475E-02
   1 F= -.18385178E+03 E0= -.18385178E+03  d E =-.498742E-39
```

This is critic2's table, with the atoms in order of atomic number. Volumes are in bohr³, each of 0.14818 Å³. The last column has the valence electrons in each basin, and the columns cp, ncp and mult, which label the sites, aren't used. Nor are Pop and Lap, the sums of the whole density and its Laplacian, which the cusps spoil.

```
* Integrated atomic properties
# Integrable properties 1 to 4
# Id   cp   ncp   Name  Z   mult     Volume            Pop             Lap          electrons
  1    1    1      F    9   --   1.22528577E+02  1.02737763E+01  1.94741747E+00  7.87814934E+00
  2    2    2      F    9   --   1.17651664E+02  1.00985487E+01 -1.35835792E+00  7.82549235E+00
  3    3    3      F    9   --   1.22458155E+02  1.01310862E+01  5.33663425E+00  7.87813944E+00
  4    4    2      F    9   --   1.17651664E+02  1.00985487E+01 -1.35835792E+00  7.82549235E+00
  5    5    4      Br   35  --   2.18292432E+02  3.80719346E+01  3.75064652E+00  7.57053313E+00
  6    6    5      Br   35  --   2.18073352E+02  3.50916118E+01  1.32060106E+00  7.57017509E+00
  7    7    6      Rb   37  --   1.76943107E+02  8.17733429E+01 -9.11048993E+00  8.12416969E+00
  8    8    7      Rb   37  --   1.76810242E+02  5.59113965E+01 -3.79029075E+00  8.12432504E+00
  9    9    8      Ag   47  --   1.46557818E+02  4.90856143E+01  1.04611926E+00  1.84743257E+01
  10   10   8      Ag   47  --   1.46557818E+02  4.90856143E+01  1.04611926E+00  1.84743257E+01
  11   11   9      Cs   55  --   2.38269899E+02  5.26549359E+01  5.84979359E-01  8.12743881E+00
  12   12   9      Cs   55  --   2.38269899E+02  5.26549359E+01  5.84979359E-01  8.12743881E+00
------------------------------------------------------------------------------------------------
  Sum                            2.04006463E+03  4.54931346E+02  7.41295914E-13  1.16000006E+02
```

critic2 took 2.5 s, reading the grids included, with 16 threads (Intel(R) Xeon(R) Processor).

The basins hold 116.000 of the cell's 116 valence electrons, and fill 302.31 of its 302.31 Å³. An atom's charge is the valence count that the calculation gives it, less the electrons N in its basin. Its radius is that of a sphere of the basin's volume.

| Site | Atoms | Fractional position | Valence | N | Charge (e) | Volume (Å³) | Radius (Å) |
| --- | --- | --- | --- | --- | --- | --- | --- |
| Cs | 2 | 0.835 0.750 0.024 | 9 | 8.127 | +0.873 | 35.31 | 2.04 |
| Rb1 | 1 | 0.333 0.000 0.673 | 9 | 8.124 | +0.876 | 26.22 | 1.84 |
| Rb2 | 1 | 0.332 0.500 0.673 | 9 | 8.124 | +0.876 | 26.20 | 1.84 |
| Ag | 2 | 0.833 0.750 0.405 | 19 | 18.474 | +0.526 | 21.72 | 1.73 |
| Br1 | 1 | 0.255 0.000 0.319 | 7 | 7.571 | -0.571 | 32.35 | 1.98 |
| Br2 | 1 | 0.410 0.500 0.319 | 7 | 7.570 | -0.570 | 32.32 | 1.98 |
| F1 | 1 | 0.334 0.500 0.937 | 7 | 7.878 | -0.878 | 18.16 | 1.63 |
| F2 | 2 | 0.833 0.750 0.633 | 7 | 7.825 | -0.825 | 17.43 | 1.61 |
| F3 | 1 | 0.336 0.000 0.938 | 7 | 7.878 | -0.878 | 18.15 | 1.63 |

For an error bar the charges were found again in r²SCAN with lighter settings: 500 eV, a 3×2×1 mesh, a grid of 48×96×120 points and no rVV10.

```
* Integrated atomic properties
# Integrable properties 1 to 4
# Id   cp   ncp   Name  Z   mult     Volume            Pop             Lap          electrons
  1    1    1      F    9   --   1.21912995E+02  9.89232405E+00  5.72836947E-01  7.87763514E+00
  2    2    2      F    9   --   1.17361708E+02  1.05653529E+01  1.62402643E+00  7.82544125E+00
  3    3    3      F    9   --   1.21824618E+02  9.87568519E+00  9.91935086E-01  7.87751065E+00
  4    4    2      F    9   --   1.17361708E+02  1.05653529E+01  1.62402643E+00  7.82544125E+00
  5    5    4      Br   35  --   2.18346730E+02  3.56879639E+01  6.94178726E-01  7.57516510E+00
  6    6    5      Br   35  --   2.18114942E+02  3.46520660E+01  7.42530227E-02  7.57475420E+00
  7    7    6      Rb   37  --   1.77106852E+02  4.45662944E+01 -2.08254270E+00  8.12320355E+00
  8    8    7      Rb   37  --   1.76973691E+02  3.93659450E+01 -1.19482600E+00  8.12332888E+00
  9    9    8      Ag   47  --   1.46497662E+02  4.52925104E+01  9.09192643E-02  1.84687584E+01
  10   10   8      Ag   47  --   1.46497662E+02  4.52925104E+01  9.09192757E-02  1.84687584E+01
  11   11   9      Cs   55  --   2.39033029E+02  8.54863076E+01 -1.24286324E+00  8.13000930E+00
  12   12   9      Cs   55  --   2.39033029E+02  8.54863076E+01 -1.24286325E+00  8.13000930E+00
------------------------------------------------------------------------------------------------
  Sum                            2.04006463E+03  4.56728620E+02 -8.33400016E-12  1.16000015E+02
```

critic2 took 1.3 s, reading the grids included, with 16 threads (AMD EPYC).

Then they were found with those settings in the hybrid HSE06.

```
       N       E                     dE             d eps       ncg     rms          rms(c)
DAV:   1    -0.507123109972E+02   -0.50712E+02   -0.12525E+00   640   0.956E+00    0.172E+01
DAV:   2    -0.507364939717E+02   -0.24183E-01   -0.19016E-01   868   0.297E+00    0.151E+01
DAV:   3    -0.507368847786E+02   -0.39081E-03   -0.12576E-02   860   0.887E-01    0.119E+01
DAV:   4    -0.507361456390E+02    0.73914E-03   -0.39862E-03   668   0.512E-01    0.907E+00
DAV:   5    -0.507358555685E+02    0.29007E-03   -0.87406E-04   460   0.271E-01    0.693E+00
DAV:   6    -0.507357509465E+02    0.10462E-03   -0.74271E-04   428   0.182E-01    0.527E+00
DAV:   7    -0.507357211199E+02    0.29827E-04   -0.26678E-04   336   0.159E-01    0.403E+00
DAV:   8    -0.507357156209E+02    0.54990E-05   -0.20254E-04   332   0.149E-01    0.309E+00
DAV:   9    -0.507357262051E+02   -0.10584E-04   -0.16231E-04   320   0.128E-01    0.237E+00
DAV:  10    -0.507357408700E+02   -0.14665E-04   -0.11975E-04   332   0.118E-01    0.182E+00
DAV:  11    -0.507357553611E+02   -0.14491E-04   -0.90469E-05   320   0.967E-02    0.140E+00
DAV:  12    -0.507357674673E+02   -0.12106E-04   -0.60064E-05   308   0.851E-02    0.107E+00
DAV:  13    -0.507357768096E+02   -0.93424E-05   -0.42300E-05   300   0.690E-02    0.824E-01
DAV:  14    -0.507357838767E+02   -0.70671E-05   -0.29095E-05   296   0.591E-02
   1 F= -.50735784E+02 E0= -.50735784E+02  d E =-.574873E-17
```

```
* Integrated atomic properties
# Integrable properties 1 to 4
# Id   cp   ncp   Name  Z   mult     Volume            Pop             Lap          electrons
  1    1    1      F    9   --   1.22071758E+02  9.90185351E+00  6.08571160E-01  7.88666430E+00
  2    2    2      F    9   --   1.17586568E+02  1.05754053E+01  1.66261699E+00  7.83569605E+00
  3    3    3      F    9   --   1.21982656E+02  9.88521724E+00  1.06061479E+00  7.88654092E+00
  4    4    2      F    9   --   1.17586563E+02  1.05754052E+01  1.66261454E+00  7.83569611E+00
  5    5    4      Br   35  --   2.19130256E+02  3.56903889E+01  6.74266669E-01  7.57765201E+00
  6    6    5      Br   35  --   2.18895640E+02  3.46544494E+01  6.77797681E-02  7.57720384E+00
  7    7    6      Rb   37  --   1.77398528E+02  4.45605833E+01 -2.14381744E+00  8.11764891E+00
  8    8    7      Rb   37  --   1.77262095E+02  3.93601228E+01 -1.23378113E+00  8.11775483E+00
  9    9    8      Ag   47  --   1.45526621E+02  4.52855241E+01 -1.51436782E-01  1.84621307E+01
  10   10   8      Ag   47  --   1.45526623E+02  4.52855238E+01 -1.51436014E-01  1.84621307E+01
  11   11   9      Cs   55  --   2.38395404E+02  8.54765904E+01  3.43500200E+00  8.12008097E+00
  12   12   9      Cs   55  --   2.38395408E+02  8.54765905E+01  3.43500570E+00  8.12008095E+00
  13    --   --    ??   --  --   1.53253601E-01  3.67176198E-04 -4.46299929E+00  3.67595357E-04
  14    --   --    ??   --  --   1.53253188E-01  3.67175204E-04 -4.46300096E+00  3.67594595E-04
------------------------------------------------------------------------------------------------
  Sum                            2.04006463E+03  4.56728389E+02  8.12594436E-12  1.16000015E+02
```

The error bar is the root of the sum of the squares of the two changes in each element's mean. It covers the settings and the choice between these two functionals, and not the choice of how to divide space.

| Element | First run (e) | Lighter settings (e) | HSE06 (e) | ± |
| --- | --- | --- | --- | --- |
| Cs | +0.873 | +0.870 | +0.880 | 0.010 |
| Rb | +0.876 | +0.877 | +0.882 | 0.006 |
| Ag | +0.526 | +0.531 | +0.538 | 0.009 |
| Br | -0.570 | -0.575 | -0.577 | 0.005 |
| F | -0.852 | -0.851 | -0.861 | 0.010 |

Hirshfeld's rule divides space otherwise. It shares the density at each point among the atoms in proportion to their free, neutral densities, and usually gives smaller charges. Here it was applied to the smooth valence density of the first run.

```
* Integrated atomic properties
# Integrable properties 1 to 4
# Id   cp   ncp   Name  Z   mult     Volume            Pop             Lap          electrons
  1    1    1      F    9   --   7.49339441E+01  9.82541494E+00 -1.83756584E+00  7.42921153E+00
  2    2    2      F    9   --   7.26662543E+01  9.64013298E+00 -1.84345925E+00  7.36690813E+00
  3    3    3      F    9   --   7.49242090E+01  9.68278121E+00 -1.83470425E+00  7.42925714E+00
  4    4    2      F    9   --   7.26662543E+01  9.64013298E+00 -1.84345925E+00  7.36690813E+00
  5    5    4      Br   35  --   1.75688145E+02  3.75930770E+01 -7.57886024E-01  7.10656314E+00
  6    6    5      Br   35  --   1.75563842E+02  3.46126256E+01 -7.54989541E-01  7.10611375E+00
  7    7    6      Rb   37  --   2.36973746E+02  8.23438622E+01  2.14472824E+00  8.69113111E+00
  8    8    7      Rb   37  --   2.36833447E+02  5.64821421E+01  2.14731768E+00  8.69150970E+00
  9    9    8      Ag   47  --   1.64094220E+02  4.93505099E+01  2.24075985E-01  1.87318292E+01
  10   10   8      Ag   47  --   1.64094220E+02  4.93505099E+01  2.24075985E-01  1.87318292E+01
  11   11   9      Cs   55  --   2.95813172E+02  5.32050786E+01  2.06593313E+00  8.67437222E+00
  12   12   9      Cs   55  --   2.95813172E+02  5.32050786E+01  2.06593313E+00  8.67437222E+00
------------------------------------------------------------------------------------------------
  Sum                            2.04006463E+03  4.54931346E+02 -5.51050006E-09  1.16000006E+02
```

critic2 took 10.0 s, reading the grids included, with 16 threads (Intel(R) Xeon(R) Processor).

| Element | Valence | Mean N | Hirshfeld charge (e) | Bader charge (e) |
| --- | --- | --- | --- | --- |
| Cs | 9 | 8.674 | +0.326 | +0.873 |
| Rb | 9 | 8.691 | +0.309 | +0.876 |
| Ag | 19 | 18.732 | +0.268 | +0.526 |
| Br | 7 | 7.106 | -0.106 | -0.570 |
| F | 7 | 7.398 | -0.398 | -0.852 |

The nominal charges are oxidation states that were assumed with the composition, and not calculated, so they need not be this structure's. Against them the mean Bader charges are Cs +0.87 for +1 (87%), Rb +0.88 for +1 (88%), Ag +0.53 for +1 (53%), Br -0.57 for -1 (57%) and F -0.85 for -1 (85%).

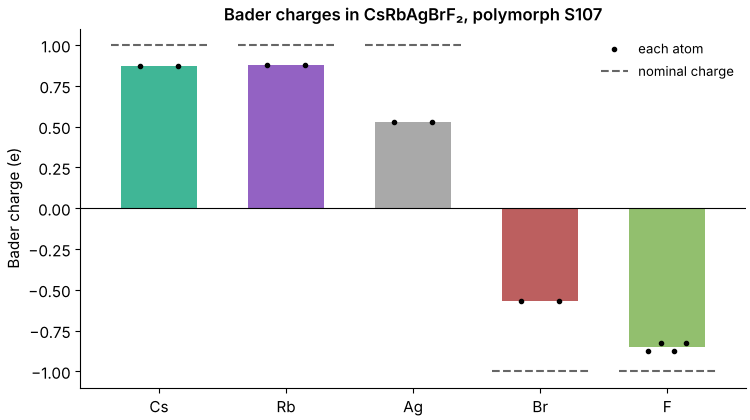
The Bader charge of each atom (dots) and each element's mean (bars), with the assumed nominal charges (dashed).

Neighbours are pairs with no third atom in the sphere that they span, and within 1.2 times either atom's nearest distance, with each distance scaled by the two covalent radii. A contact with under a fifth of the density of the densest one between the same elements is left out, as is one whose line dips twice. Along each pair's straight line the density of all electrons was interpolated, and its least value found. That lies close to the bond critical point of an unbent bond. It is low where closed shells touch, and higher where electrons are shared. Its place divides the distance into two radii.

| Pair | Distance (Å) | In the cell | Least density (e/Å³) | First radius (Å) | Second radius (Å) |
| --- | --- | --- | --- | --- | --- |
| Ag–F2 | 2.272 | 2 | 0.355 | 1.20 | 1.07 |
| Ag–Br2 | 2.688 | 2 | 0.314 | 1.29 | 1.40 |
| Ag–Br1 | 2.689 | 2 | 0.314 | 1.29 | 1.40 |
| Ag–Br2 | 3.097 | 2 | 0.141 | 1.49 | 1.61 |
| Ag–Br1 | 3.099 | 2 | 0.140 | 1.49 | 1.61 |
| Cs–F1 | 2.884 | 2 | 0.134 | 1.62 | 1.27 |
| Cs–F3 | 2.884 | 2 | 0.133 | 1.62 | 1.27 |
| Cs–F3 | 2.888 | 2 | 0.132 | 1.62 | 1.27 |
| Cs–F1 | 2.890 | 2 | 0.132 | 1.62 | 1.27 |
| Rb2–F1 | 2.632 | 1 | 0.165 | 1.42 | 1.21 |
| Rb1–F3 | 2.633 | 1 | 0.165 | 1.42 | 1.21 |
| Rb2–F2 | 2.782 | 2 | 0.119 | 1.50 | 1.28 |
| Rb1–F2 | 2.784 | 4 | 0.118 | 1.50 | 1.28 |
| Rb2–F2 | 2.787 | 2 | 0.117 | 1.50 | 1.28 |
| Rb2–Br2 | 3.539 | 1 | 0.060 | 1.70 | 1.84 |
| Rb1–Br1 | 3.542 | 1 | 0.060 | 1.70 | 1.84 |
| Cs–Ag | 3.789 | 2 | 0.045 | 1.93 | 1.86 |
| Cs–Cs | 3.883 | 1 | 0.040 | 1.94 | 1.94 |
| Cs–Cs | 3.885 | 1 | 0.040 | 1.94 | 1.94 |
| Cs–Cs | 3.909 | 2 | 0.038 | 1.95 | 1.95 |
| Cs–Br1 | 3.883 | 2 | 0.044 | 1.94 | 1.94 |
| Cs–Br2 | 3.892 | 2 | 0.043 | 1.95 | 1.95 |
| Cs–Br2 | 4.173 | 2 | 0.025 | 2.09 | 2.09 |
| Cs–Br1 | 4.190 | 2 | 0.025 | 2.10 | 2.10 |
| Rb1–Rb2 | 3.884 | 2 | 0.021 | 1.94 | 1.94 |
| Rb1–Rb1 | 3.909 | 1 | 0.021 | 1.95 | 1.95 |
| Rb2–Rb2 | 3.909 | 1 | 0.021 | 1.95 | 1.95 |

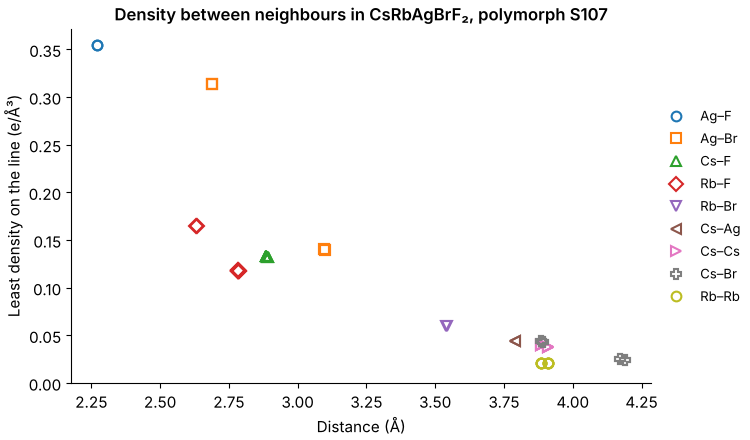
The least electron density on the straight line between each pair of neighbours, against their distance.

This is the density in e/Å³ along the densest contact of each pair of elements, against the share of the way from the first atom to the second.

| Share | Ag–F, 2.27 Å | Ag–Br, 2.69 Å | Cs–F, 2.88 Å | Rb–F, 2.63 Å | Rb–Br, 3.54 Å | Cs–Ag, 3.79 Å | Cs–Cs, 3.88 Å | Cs–Br, 3.88 Å | Rb–Rb, 3.88 Å |
| --- | --- | --- | --- | --- | --- | --- | --- | --- | --- |
| 0.15 | 21.7 | 16.8 | 20.5 | 14.1 | 3.99 | 5.93 | 5.29 | 5.28 | 3.1 |
| 0.20 | 14 | 9.24 | 5.53 | 4.07 | 1.99 | 1.85 | 1.74 | 1.74 | 1.54 |
| 0.25 | 7.79 | 4.08 | 2.18 | 2.31 | 1.03 | 0.962 | 0.902 | 0.902 | 0.701 |
| 0.30 | 3.82 | 1.75 | 1.25 | 1.44 | 0.483 | 0.498 | 0.45 | 0.455 | 0.29 |
| 0.35 | 1.84 | 0.815 | 0.77 | 0.843 | 0.218 | 0.244 | 0.212 | 0.217 | 0.118 |
| 0.40 | 0.928 | 0.449 | 0.456 | 0.475 | 0.105 | 0.119 | 0.0993 | 0.103 | 0.0508 |
| 0.45 | 0.525 | 0.327 | 0.268 | 0.273 | 0.0646 | 0.0636 | 0.0522 | 0.0558 | 0.0271 |
| 0.50 | 0.373 | 0.323 | 0.168 | 0.182 | 0.0634 | 0.0454 | 0.0398 | 0.044 | 0.0214 |
| 0.55 | 0.367 | 0.395 | 0.134 | 0.168 | 0.0913 | 0.0502 | 0.0522 | 0.0562 | 0.0271 |
| 0.60 | 0.478 | 0.543 | 0.158 | 0.226 | 0.156 | 0.0769 | 0.0993 | 0.0958 | 0.0508 |
| 0.65 | 0.752 | 0.785 | 0.257 | 0.382 | 0.281 | 0.147 | 0.212 | 0.182 | 0.118 |
| 0.70 | 1.32 | 1.14 | 0.491 | 0.724 | 0.507 | 0.318 | 0.45 | 0.353 | 0.29 |
| 0.75 | 2.39 | 1.73 | 1.04 | 1.48 | 0.89 | 0.815 | 0.902 | 0.677 | 0.701 |
| 0.80 | 4.39 | 3.68 | 2.3 | 3.04 | 1.53 | 2.42 | 1.74 | 1.23 | 1.54 |
| 0.85 | 7.73 | 14.9 | 5.04 | 6.13 | 3.91 | 7.67 | 5.29 | 2.7 | 3.1 |

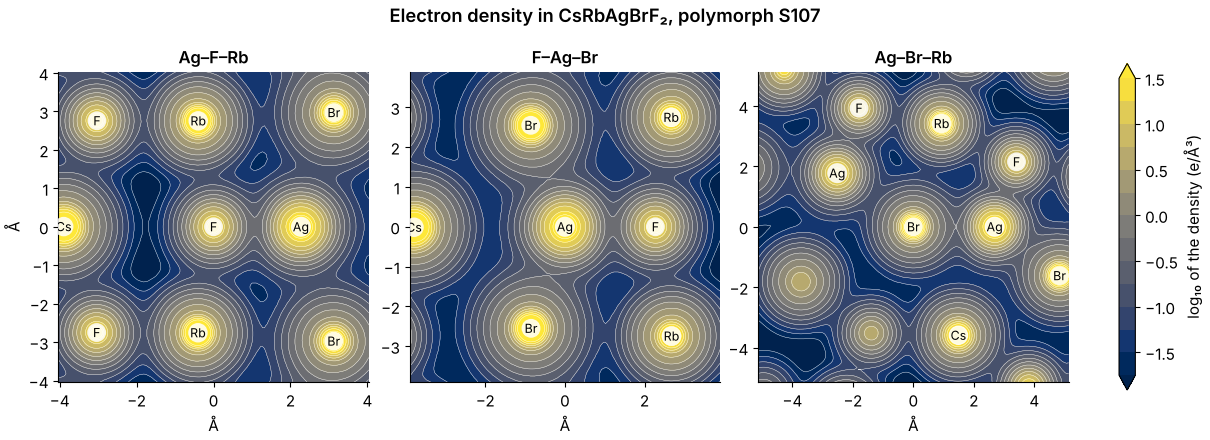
The density of all electrons in planes through Ag–F–Rb, F–Ag–Br and Ag–Br–Rb, with contours a quarter of a decade apart. Atoms within 0.35 Å of a plane are labelled.

The electron localisation function, ELF, is near 1 where electrons pair, 0.5 in a uniform gas, and near 0 between closed shells. It was found from the smooth valence orbitals on a grid of 24×48×60 points, so it is only qualitative near a nucleus, and means nothing inside the cores. These are its values along the same lines.

| Share | Ag–F | Ag–Br | Cs–F | Rb–F | Rb–Br | Cs–Ag | Cs–Cs | Cs–Br | Rb–Rb |
| --- | --- | --- | --- | --- | --- | --- | --- | --- | --- |
| 0.25 | 0.62 | 0.57 | 0.88 | 0.88 | 0.89 | 0.89 | 0.91 | 0.90 | 0.86 |
| 0.30 | 0.56 | 0.43 | 0.90 | 0.88 | 0.81 | 0.84 | 0.86 | 0.85 | 0.72 |
| 0.35 | 0.44 | 0.26 | 0.88 | 0.83 | 0.57 | 0.72 | 0.71 | 0.72 | 0.39 |
| 0.40 | 0.27 | 0.14 | 0.78 | 0.65 | 0.16 | 0.39 | 0.32 | 0.33 | 0.08 |
| 0.45 | 0.13 | 0.13 | 0.50 | 0.31 | 0.03 | 0.09 | 0.05 | 0.06 | 0.01 |
| 0.50 | 0.07 | 0.24 | 0.15 | 0.06 | 0.05 | 0.03 | 0.01 | 0.03 | 0.01 |
| 0.55 | 0.11 | 0.51 | 0.05 | 0.06 | 0.23 | 0.04 | 0.05 | 0.10 | 0.01 |
| 0.60 | 0.31 | 0.75 | 0.09 | 0.17 | 0.59 | 0.11 | 0.32 | 0.42 | 0.08 |
| 0.65 | 0.59 | 0.84 | 0.33 | 0.47 | 0.78 | 0.19 | 0.71 | 0.71 | 0.40 |
| 0.70 | 0.76 | 0.86 | 0.63 | 0.72 | 0.85 | 0.26 | 0.86 | 0.83 | 0.72 |
| 0.75 | 0.82 | 0.85 | 0.79 | 0.82 | 0.88 | 0.37 | 0.91 | 0.88 | 0.86 |

| Pair | Mean ELF where the density is least |
| --- | --- |
| Ag–F | 0.08 |
| Ag–Br | 0.13 |
| Cs–F | 0.05 |
| Rb–F | 0.04 |
| Rb–Br | 0.03 |
| Cs–Ag | 0.03 |
| Cs–Cs | 0.01 |
| Cs–Br | 0.02 |
| Rb–Rb | 0.01 |

Its maxima above 0.6 that lie over 0.45 Å from every nucleus mark bonding pairs, lone pairs, or the closed outer shell of an anion or a cation. One this close to a heavy atom can lie inside its core. In a void with almost no density the function is unreliable. Those over 0.5 Å beyond the nearest atom's covalent radius aren't listed. This is the highest beside each site.

| Nearest site | ELF | Fractional position | Distance (Å) | Next nearest | Its distance (Å) |
| --- | --- | --- | --- | --- | --- |
| Cs | 0.92 | 0.833 0.750 0.933 | 0.90 | F3 | 2.75 |
| Br1 | 0.90 | 0.250 0.000 0.233 | 0.85 | F3 | 2.96 |
| Br2 | 0.90 | 0.417 0.500 0.233 | 0.85 | F1 | 2.97 |
| Rb1 | 0.90 | 0.500 0.000 0.717 | 0.78 | F3 | 2.29 |
| Rb2 | 0.90 | 0.167 0.500 0.717 | 0.78 | F1 | 2.29 |
| F2 | 0.84 | 0.792 0.312 0.650 | 0.54 | Rb2 | 2.32 |
| F3 | 0.84 | 0.333 0.958 0.983 | 0.56 | Cs | 2.57 |
| F1 | 0.84 | 0.333 0.458 0.983 | 0.56 | Cs | 2.56 |
| Ag | 0.62 | 0.875 0.729 0.450 | 0.51 | F2 | 1.83 |

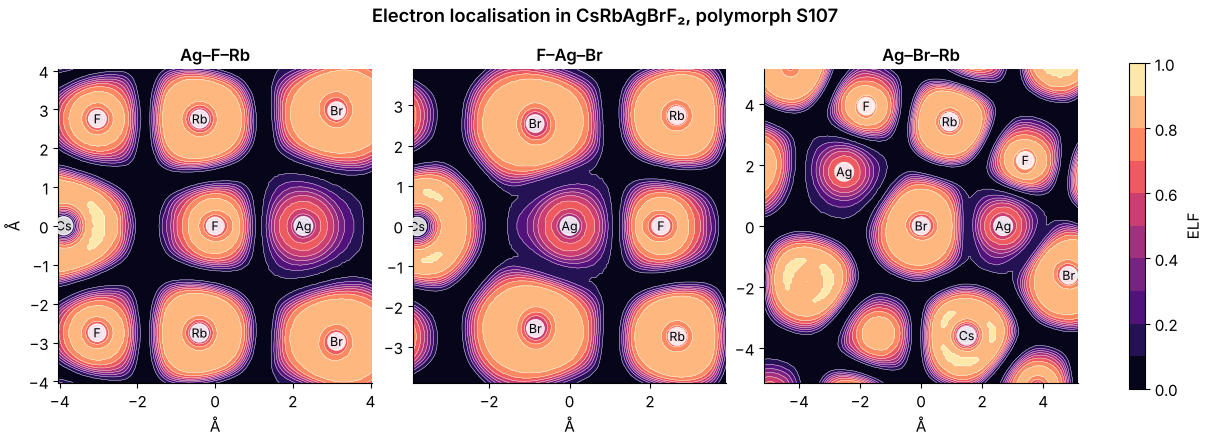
The electron localisation function of the valence electrons in planes through Ag–F–Rb, F–Ag–Br and Ag–Br–Rb. Atoms within 0.35 Å of a plane are labelled, and values inside their cores mean nothing. Any specks or ragged edges where the density is low are numerical noise.

VASP averages an electron's electrostatic energy in the smooth density over a small sphere round each nucleus. Between atoms of one element, a lower energy tends to bind the core electrons more tightly. It isn't a core level, which also feels exchange and correlation, and the true shape of the atom's own shells inside its sphere. So calculated core levels can split by more or less. These are VASP's values in eV, with the atoms in order of atomic number.

```
 average (electrostatic) potential at core
       1-118.1800       2-119.0111       3-118.1816       4-119.0111       5 -68.5728
       6 -68.5796       7 -57.9425       8 -57.9415       9 -96.4898      10 -96.4898
      11 -75.3880      12 -75.3880
```

| Site | Energy at the core (eV) | Below the element's mean (eV) | Madelung potential of the Bader charges (V) | Of the nominal charges (V) |
| --- | --- | --- | --- | --- |
| Cs | -75.388 | 0.00 | -6.95 | -8.44 |
| Rb1 | -57.943 | 0.00 | -7.93 | -8.79 |
| Rb2 | -57.941 | 0.00 | -7.93 | -8.79 |
| Ag | -96.490 | 0.00 | -4.96 | -8.55 |
| Br1 | -68.573 | 0.00 | +4.79 | +8.42 |
| Br2 | -68.580 | 0.00 | +4.80 | +8.43 |
| F1 | -118.180 | -0.42 | +7.36 | +8.03 |
| F2 | -119.011 | +0.42 | +7.37 | +9.65 |
| F3 | -118.182 | -0.41 | +7.36 | +8.03 |

The Madelung potentials are Ewald sums over point charges at the other nuclei. A higher one binds electrons more tightly, but it leaves out the atom's own charge and the shapes of its neighbours, so it need not follow small shifts. Their energy, E = ½ Σ qV, is -2.58 eV per atom with the Bader charges and -4.32 with the nominal ones.

## Vibrations at the zone centre, in DFT: polymorph S107 of CsRbAgBrF2

The state of this polymorph that was run is S130.

### The relaxed cell

Frequencies are curvatures of the energy at its minimum, and a low one moves a lot with a small error in the structure. So the cell and the atoms were relaxed again with the settings that give the forces: r²SCAN+rVV10 in our DFT code, with projector-augmented waves up to 500 eV and a mesh of 6×3×3 k-points through Γ. All the runs here are without spin polarisation or spin–orbit coupling. Our DFT code's steps follow, between which the energy can also shift slightly as the basis follows the cell. The aim was forces under 0.004 eV/Å and stresses under 0.01 GPa.

| Step | Energy above the lowest (meV/atom) | Largest force component (eV/Å) | Pressure (GPa) |
| --- | --- | --- | --- |
| 1 | 0.069 | 0.0127 | -0.064 |
| 2 | 0.025 | 0.0128 | 0.008 |
| 3 | 0.001 | 0.0079 | 0.002 |
| 4 | 0.003 | 0.0048 | -0.006 |
| 5 | 0.000 | 0.0002 | 0.000 |
| 6 | 0.024 | 0.0002 | 0.001 |

The volume went from 25.192 to 25.110 Å³ per atom. The total energy at rest is -3496.5191 eV per atom, which compares only with runs of the same build and settings. The space group is Pma2 and the point group mm2. The gap on this mesh is 2.44 eV. The primitive cell that it returned, averaged over that symmetry, has these vectors, as rows in Å. They fix the Cartesian axes x, y and z of every tensor below:

```
 3.9016   0.0000   0.0018
 0.0000   7.7614   0.0000
-0.0045   0.0000   9.9504
```

The conventional cell, to whose axes a, b and c the modes' labels refer, is:

```
 0.0000   7.7614   0.0000
 3.9016   0.0000   0.0018
 0.0045   0.0000  -9.9504
```

| Atom | Fractional coordinates in the primitive cell |
| --- | --- |
| F1 | 0.33214 0.50000 0.93741 |
| F2 | 0.83336 0.75000 0.63225 |
| F3 | 0.33458 0.00000 0.93741 |
| F4 | 0.83336 0.25000 0.63225 |
| Br1 | 0.26233 0.00000 0.31921 |
| Br2 | 0.40440 0.50000 0.31921 |
| Rb1 | 0.33382 0.00000 0.67311 |
| Rb2 | 0.33291 0.50000 0.67311 |
| Ag1 | 0.83336 0.75000 0.40409 |
| Ag2 | 0.83336 0.25000 0.40409 |
| Cs1 | 0.83336 0.75000 0.02453 |
| Cs2 | 0.83336 0.25000 0.02453 |

### Displaced cells and force constants

Each atom that symmetry doesn't relate to an earlier one was moved by 0.015 Å, in as many directions as its site's symmetry needs, and in both senses unless symmetry turns one into the other. That takes 21 cells, where there would be 72 without symmetry. Our DFT code returned these energies in eV (at zero smearing) and forces along x, y and z in eV/Å, with the shifts in Å:

```
at rest; energy -41958.229125
F1 -0.00001 0.00000 0.00013
F2 0.00000 0.00000 0.00021
F3 0.00001 0.00000 0.00013
F4 0.00000 0.00000 0.00021
Br1 -0.00006 0.00000 0.00006
Br2 0.00006 0.00000 0.00006
Rb1 -0.00001 0.00000 -0.00007
Rb2 0.00001 0.00000 -0.00007
Ag1 0.00000 0.00000 -0.00021
Ag2 0.00000 0.00000 -0.00021
Cs1 0.00000 0.00000 -0.00017
Cs2 0.00000 0.00000 -0.00017

F1 moved by 0.00674 0.01340 0.00000; energy -41958.228863
F1 -0.01132 -0.03341 -0.00030
F2 0.00005 0.00008 -0.00208
F3 0.00100 0.01321 0.00016
F4 0.00004 0.00011 0.00253
Br1 0.00008 0.00166 0.00014
Br2 0.00002 -0.00144 0.00010
Rb1 0.00005 -0.00317 -0.00006
Rb2 -0.00029 0.00263 -0.00003
Ag1 0.00001 0.00002 0.00011
Ag2 0.00000 0.00000 -0.00053
Cs1 0.00530 0.01037 0.00694
Cs2 0.00511 0.00994 -0.00706

F1 moved by -0.00674 -0.01340 0.00000; energy -41958.228863
F1 0.01132 0.03343 -0.00034
F2 -0.00005 -0.00013 0.00251
F3 -0.00099 -0.01321 0.00007
F4 -0.00005 -0.00007 -0.00209
Br1 -0.00020 -0.00166 -0.00001
Br2 0.00010 0.00144 0.00001
Rb1 -0.00007 0.00317 -0.00004
Rb2 0.00032 -0.00263 0.00001
Ag1 -0.00001 0.00000 -0.00054
Ag2 0.00000 -0.00002 0.00010
Cs1 -0.00472 -0.00970 -0.00690
Cs2 -0.00558 -0.01064 0.00711

F1 moved by -0.00001 0.00000 0.01500; energy -41958.228788
F1 0.00007 0.00000 -0.04470
F2 0.00004 -0.00400 0.00447
F3 -0.00009 0.00000 -0.00526
F4 0.00004 0.00400 0.00447
Br1 -0.00029 0.00000 0.00169
Br2 0.00053 0.00000 0.00573
Rb1 0.00000 0.00000 0.00061
Rb2 0.00010 0.00000 0.02593
Ag1 -0.00008 -0.00009 -0.00427
Ag2 -0.00008 0.00009 -0.00427
Cs1 -0.00010 0.00670 0.00780
Cs2 -0.00010 -0.00670 0.00780

F1 moved by 0.00001 0.00000 -0.01500; energy -41958.228773
F1 -0.00009 0.00000 0.04729
F2 -0.00005 0.00406 -0.00403
F3 0.00010 0.00000 0.00556
F4 -0.00005 -0.00406 -0.00403
Br1 0.00016 0.00000 -0.00161
Br2 -0.00039 0.00000 -0.00560
Rb1 -0.00002 0.00000 -0.00079
Rb2 -0.00007 0.00000 -0.02817
Ag1 0.00007 0.00006 0.00388
Ag2 0.00007 -0.00006 0.00388
Cs1 0.00016 -0.00657 -0.00821
Cs2 0.00016 0.00657 -0.00821

F2 moved by 0.00547 0.00000 0.01397; energy -41958.228645
F1 0.00005 -0.00241 0.00408
F2 -0.01163 0.00004 -0.06367
F3 0.00004 0.00241 0.00405
F4 0.00083 0.00000 -0.00618
Br1 -0.00108 -0.00432 0.00425
Br2 0.00224 0.00520 0.00467
Rb1 0.00494 -0.00043 0.00590
Rb2 0.00485 0.00032 0.00597
Ag1 -0.00040 -0.00073 0.04730
Ag2 0.00002 -0.00007 0.00539
Cs1 0.00018 0.00002 -0.00803
Cs2 0.00003 -0.00002 -0.00390

F2 moved by -0.00547 0.00000 -0.01397; energy -41958.228619
F1 -0.00005 0.00238 -0.00387
F2 0.01112 -0.00004 0.06874
F3 -0.00002 -0.00239 -0.00383
F4 -0.00082 0.00000 0.00666
Br1 0.00095 0.00440 -0.00420
Br2 -0.00218 -0.00532 -0.00463
Rb1 -0.00486 0.00050 -0.00602
Rb2 -0.00472 -0.00039 -0.00609
Ag1 0.00073 0.00077 -0.05217
Ag2 -0.00002 0.00007 -0.00587
Cs1 -0.00011 -0.00002 0.00766
Cs2 0.00004 0.00002 0.00357

F2 moved by 0.00000 0.01500 0.00000; energy -41958.228822
F1 0.00001 0.00012 -0.00388
F2 0.00010 -0.04040 -0.00020
F3 0.00002 0.00010 0.00418
F4 0.00000 0.01158 0.00018
Br1 0.00113 0.00202 -0.00203
Br2 0.00126 0.00206 0.00216
Rb1 -0.00015 0.01358 0.00252
Rb2 -0.00012 0.01282 -0.00246
Ag1 -0.00226 0.00025 -0.00003
Ag2 -0.00002 -0.00246 -0.00016
Cs1 0.00005 0.00300 -0.00017
Cs2 0.00004 -0.00265 -0.00019

Br1 moved by 0.00674 0.01340 0.00000; energy -41958.228742
F1 0.00013 0.00166 0.00003
F2 0.00182 0.00235 -0.00516
F3 -0.00003 -0.00144 -0.00007
F4 -0.00035 0.00128 0.00406
Br1 -0.00880 -0.05249 0.00368
Br2 -0.00326 0.02036 -0.00121
Rb1 -0.00006 0.00163 0.00027
Rb2 0.00003 -0.00167 -0.00023
Ag1 0.01562 0.01866 -0.00737
Ag2 -0.00567 0.00825 0.00507
Cs1 0.00084 0.00104 0.00156
Cs2 -0.00020 0.00037 -0.00071

Br1 moved by -0.00674 -0.01340 0.00000; energy -41958.228733
F1 -0.00014 -0.00166 0.00023
F2 -0.00186 -0.00237 0.00562
F3 0.00004 0.00144 0.00034
F4 0.00038 -0.00129 -0.00361
Br1 0.01016 0.05377 -0.00454
Br2 0.00339 -0.02025 0.00132
Rb1 0.00004 -0.00163 -0.00043
Rb2 -0.00001 0.00166 0.00011
Ag1 -0.01708 -0.02024 0.00776
Ag2 0.00569 -0.00800 -0.00526
Cs1 -0.00081 -0.00108 -0.00198
Cs2 0.00027 -0.00035 0.00033

Br1 moved by -0.00001 0.00000 0.01500; energy -41958.228899
F1 0.00016 0.00000 0.00178
F2 -0.00058 -0.00210 0.00497
F3 -0.00010 0.00000 0.00577
F4 -0.00058 0.00210 0.00497
Br1 0.00918 0.00000 -0.03019
Br2 0.00288 0.00000 -0.00130
Rb1 0.00069 0.00000 0.00597
Rb2 -0.00001 0.00000 -0.00138
Ag1 -0.00661 -0.01089 0.00330
Ag2 -0.00661 0.01089 0.00330
Cs1 0.00083 0.00048 0.00136
Cs2 0.00083 -0.00048 0.00136

Br1 moved by 0.00001 0.00000 -0.01500; energy -41958.228898
F1 -0.00017 0.00000 -0.00152
F2 0.00058 0.00209 -0.00456
F3 0.00011 0.00000 -0.00556
F4 0.00058 -0.00209 -0.00456
Br1 -0.00911 0.00000 0.03029
Br2 -0.00276 0.00000 0.00142
Rb1 -0.00066 0.00000 -0.00558
Rb2 0.00004 0.00000 0.00128
Ag1 0.00654 0.01077 -0.00381
Ag2 0.00654 -0.01077 -0.00381
Cs1 -0.00081 -0.00055 -0.00184
Cs2 -0.00081 0.00055 -0.00184

Rb1 moved by 0.00674 0.01340 0.00000; energy -41958.228811
F1 0.00006 -0.00317 0.00011
F2 0.00547 0.01134 -0.00025
F3 -0.00030 0.00263 0.00004
F4 0.00647 0.01225 0.00053
Br1 -0.00011 0.00163 0.00039
Br2 0.00008 -0.00167 0.00008
Rb1 -0.01264 -0.04054 -0.00004
Rb2 -0.00052 0.01469 -0.00007
Ag1 0.00035 0.00082 0.00590
Ag2 0.00058 0.00093 -0.00643
Cs1 0.00031 0.00056 -0.00258
Cs2 0.00031 0.00052 0.00224

Rb1 moved by -0.00674 -0.01340 0.00000; energy -41958.228811
F1 -0.00007 0.00317 0.00010
F2 -0.00619 -0.01213 0.00047
F3 0.00031 -0.00262 0.00013
F4 -0.00575 -0.01146 -0.00031
Br1 -0.00001 -0.00163 -0.00022
Br2 0.00004 0.00167 0.00005
Rb1 0.01260 0.04052 0.00048
Rb2 0.00054 -0.01469 -0.00006
Ag1 -0.00038 -0.00082 -0.00635
Ag2 -0.00055 -0.00093 0.00598
Cs1 -0.00025 -0.00051 0.00222
Cs2 -0.00024 -0.00057 -0.00259

Rb1 moved by -0.00001 0.00000 0.01500; energy -41958.228712
F1 -0.00004 0.00000 0.00086
F2 -0.00010 0.00251 0.00666
F3 0.00004 0.00000 0.02836
F4 -0.00010 -0.00251 0.00666
Br1 0.00068 0.00000 0.00556
Br2 0.00044 0.00000 -0.00129
Rb1 -0.00053 0.00000 -0.05537
Rb2 0.00003 0.00000 -0.00535
Ag1 -0.00021 0.00299 0.00163
Ag2 -0.00021 -0.00299 0.00163
Cs1 0.00003 -0.00435 0.00533
Cs2 0.00003 0.00435 0.00533

Rb1 moved by 0.00001 0.00000 -0.01500; energy -41958.228723
F1 0.00002 0.00000 -0.00055
F2 0.00010 -0.00247 -0.00622
F3 -0.00003 0.00000 -0.02575
F4 0.00010 0.00247 -0.00622
Br1 -0.00086 0.00000 -0.00599
Br2 -0.00032 0.00000 0.00137
Rb1 0.00056 0.00000 0.05343
Rb2 0.00000 0.00000 0.00520
Ag1 0.00021 -0.00304 -0.00201
Ag2 0.00021 0.00304 -0.00201
Cs1 0.00003 0.00429 -0.00564
Cs2 0.00003 -0.00429 -0.00564

Ag1 moved by 0.00547 0.00000 0.01397; energy -41958.228651
F1 0.00001 0.00035 -0.00370
F2 -0.00071 -0.00085 0.05204
F3 0.00000 -0.00035 -0.00365
F4 0.00002 0.00001 0.00586
Br1 0.00166 -0.00217 0.00096
Br2 0.00668 0.01087 0.00572
Rb1 0.00029 0.00642 0.00155
Rb2 0.00049 -0.00650 0.00170
Ag1 -0.00837 -0.00797 -0.06510
Ag2 0.00005 0.00016 -0.00596
Cs1 -0.00009 -0.00003 0.00780
Cs2 0.00004 0.00006 0.00263

Ag1 moved by -0.00547 0.00000 -0.01397; energy -41958.228673
F1 -0.00002 -0.00032 0.00394
F2 0.00042 0.00081 -0.04744
F3 0.00001 0.00032 0.00389
F4 -0.00002 -0.00001 -0.00539
Br1 -0.00204 0.00210 -0.00087
Br2 -0.00694 -0.01139 -0.00571
Rb1 -0.00029 -0.00635 -0.00168
Rb2 -0.00044 0.00643 -0.00184
Ag1 0.00925 0.00858 0.06072
Ag2 -0.00005 -0.00014 0.00551
Cs1 0.00016 0.00003 -0.00829
Cs2 0.00002 -0.00006 -0.00296

Ag1 moved by 0.00000 0.01500 0.00000; energy -41958.228827
F1 0.00000 0.00001 0.00006
F2 -0.00205 0.00025 -0.00007
F3 0.00001 0.00001 0.00021
F4 0.00019 -0.00246 0.00021
Br1 0.01294 0.01589 -0.01107
Br2 0.01226 0.01497 0.01059
Rb1 -0.00014 0.00098 0.00296
Rb2 -0.00011 0.00098 -0.00306
Ag1 -0.02268 -0.03983 0.00061
Ag2 -0.00040 0.00948 -0.00018
Cs1 0.00001 -0.00236 -0.00018
Cs2 0.00004 0.00209 -0.00018

Cs1 moved by 0.00547 0.00000 0.01397; energy -41958.228939
F1 0.00391 0.00711 0.00756
F2 0.00014 0.00001 -0.00764
F3 0.00428 -0.00724 0.00766
F4 -0.00001 0.00000 -0.00353
Br1 0.00151 0.00147 0.00192
Br2 -0.00100 -0.00101 0.00129
Rb1 0.00022 -0.00250 0.00505
Rb2 0.00022 0.00250 0.00505
Ag1 -0.00013 -0.00001 0.00792
Ag2 0.00001 0.00000 0.00259
Cs1 -0.00824 -0.00032 -0.02332
Cs2 -0.00084 0.00001 -0.00466

Cs1 moved by -0.00547 0.00000 -0.01397; energy -41958.228945
F1 -0.00414 -0.00735 -0.00725
F2 -0.00015 -0.00001 0.00805
F3 -0.00449 0.00748 -0.00735
F4 0.00000 0.00000 0.00394
Br1 -0.00155 -0.00136 -0.00165
Br2 0.00110 0.00094 -0.00108
Rb1 -0.00025 0.00252 -0.00517
Rb2 -0.00020 -0.00252 -0.00516
Ag1 0.00012 0.00001 -0.00817
Ag2 -0.00001 0.00000 -0.00300
Cs1 0.00868 0.00027 0.02248
Cs2 0.00091 0.00000 0.00429

Cs1 moved by 0.00000 0.01500 0.00000; energy -41958.228729
F1 -0.00029 0.01104 0.00659
F2 0.00004 0.00300 0.00020
F3 -0.00028 0.01171 -0.00668
F4 0.00005 -0.00265 0.00023
Br1 0.00072 0.00082 0.00059
Br2 0.00083 0.00077 -0.00043
Rb1 -0.00002 0.00059 -0.00440
Rb2 0.00000 0.00062 0.00423
Ag1 -0.00008 -0.00236 -0.00022
Ag2 -0.00016 0.00209 -0.00021
Cs1 -0.00078 -0.05288 0.00017
Cs2 0.00002 0.02719 -0.00017
```

The force constants are Φ(iα, jβ) = −ΔF(jβ)/Δu(iα), with the forces at rest taken off. In the first cell the force on F1 changes by -0.03493 eV/Å along its shift, so its spring that way is 0.03493/0.015 = 2.329 eV/Å² from this one sense. The two senses are averaged, and symmetry supplies the other atoms.

An exact Φ is symmetric, and each row sums to zero over the atoms, since moving the whole crystal costs nothing. The raw one is asymmetric by 0.00034 eV/Å² in root mean square and 0.0021 at most, and its sums miss zero by up to 0.0052. Both faults were taken out. That repair, weighted by the masses and applied to a mode's eigenvector, measures the mode's noise, which is taken as no less than the root-mean-square asymmetry divided by the mode's mean mass, weighted by the squared displacements. For the lowest mode its size is 4.25e-05 eV/Å²/amu, which is worth 521.47 × √4.25e-05 = 3.4 cm⁻¹. A mode whose frequency is under its own noise can't be told from zero.

Each site's own block of Φ gives the springs that hold it when all other atoms stand still, and the frequencies at which it would rattle alone:

| Site | Atoms | Principal springs (eV/Å²) | Lone frequencies (cm⁻¹) |
| --- | --- | --- | --- |
| F1 | 2 | 1.68 2.49 3.07 | 155 189 210 |
| F2 | 2 | 2.08 2.69 4.74 | 173 196 260 |
| Br1 | 2 | 1.03 2.39 3.96 | 59 90 116 |
| Rb1 | 2 | 1.87 3.02 3.63 | 77 98 107 |
| Ag1 | 2 | 0.54 3.73 4.50 | 37 97 107 |
| Cs1 | 2 | 1.55 1.64 3.53 | 56 58 85 |

### The modes

Dividing Φ by the square roots of the two masses gives the dynamical matrix, whose eigenvalues are the squared frequencies. Three are the crystal's rigid translations, which leaves 33 optical modes. The matrix was first split by the point group's representations, so that each mode has a label however close two frequencies lie. By symmetry the optical modes are 6A2, allowed in Raman spectra alone; 8A1 + 8B1 + 11B2, allowed in both Raman and infrared spectra.

For the highest mode the eigenvalue is 0.3137 eV/Å²/amu, and 521.47 × √0.3137 = 292.1 cm⁻¹. These are transverse frequencies, without the field of a long polar wave. The number of atoms that take part is the inverse of the sum of the squares of their shares of the kinetic energy.

| Mode | cm⁻¹ | THz | Symmetry | Allowed in | Atoms taking part | Kinetic energy and motion |
| --- | --- | --- | --- | --- | --- | --- |
| 1 | 18.7 | 0.56 | B2 | Raman and infrared | 5.5 | Cs 54%, Ag 22% |
| 2 | 20.8 | 0.62 | B1 | Raman and infrared | 5.5 | Cs 53%, Ag 26% |
| 3 | 31.6 | 0.95 | B1 | Raman and infrared | 4.2 | Ag 63%, Br 26%; stretches Ag–Br |
| 4 | 33.8 | 1.01 | B1 | Raman and infrared | 5.0 | Rb 51%, Ag 36% |
| 5 | 34.0 | 1.02 | B2 | Raman and infrared | 5.0 | Rb 59%, Ag 18% |
| 6 | 41.1 | 1.23 | A2 | Raman | 2.8 | Cs 84% |
| 7 | 44.6 | 1.34 | A1 | Raman and infrared | 4.0 | Br 67%, Ag 16%; stretches Ag–Br |
| 8 | 46.7 | 1.40 | B2 | Raman and infrared | 4.7 | Ag 61%, Br 19%; stretches Ag–Br |
| 9 | 50.3 | 1.51 | A2 | Raman | 3.7 | Ag 72%; shifts AgF groups |
| 10 | 52.6 | 1.58 | B2 | Raman and infrared | 5.1 | Br 56%, Rb 23% |
| 11 | 53.4 | 1.60 | B1 | Raman and infrared | 2.0 | Cs 100% |
| 12 | 62.3 | 1.87 | A1 | Raman and infrared | 5.5 | Cs 43%, Br 40% |
| 13 | 75.5 | 2.26 | A1 | Raman and infrared | 2.0 | Rb 100% |
| 14 | 75.7 | 2.27 | B2 | Raman and infrared | 7.0 | Br 41%, Rb 30%; stretches Ag–Br |
| 15 | 94.4 | 2.83 | A1 | Raman and infrared | 4.8 | Br 54%, Ag 35% |
| 16 | 103.0 | 3.09 | A1 | Raman and infrared | 4.2 | Rb 65%, Br 20% |
| 17 | 108.6 | 3.26 | B2 | Raman and infrared | 3.1 | Cs 78%, Rb 19% |
| 18 | 114.6 | 3.44 | A2 | Raman | 2.4 | Rb 90% |
| 19 | 125.3 | 3.75 | B1 | Raman and infrared | 4.2 | Ag 49%, Br 48%; stretches Ag–Br |
| 20 | 134.6 | 4.04 | B2 | Raman and infrared | 4.2 | Ag 53%, Br 44%; stretches Ag–Br |
| 21 | 140.5 | 4.21 | A2 | Raman | 2.7 | Br 86%; stretches Ag–Br |
| 22 | 157.3 | 4.72 | B1 | Raman and infrared | 2.6 | F 87% |
| 23 | 158.5 | 4.75 | B2 | Raman and infrared | 2.6 | F 87% |
| 24 | 161.8 | 4.85 | A1 | Raman and infrared | 2.0 | F 100% |
| 25 | 179.2 | 5.37 | B1 | Raman and infrared | 2.0 | F 99%; turns AgF groups |
| 26 | 181.9 | 5.45 | B1 | Raman and infrared | 2.8 | F 82%, Rb 16%; turns AgF groups |
| 27 | 182.3 | 5.46 | B2 | Raman and infrared | 2.8 | F 83%, Rb 16%; turns AgF groups |
| 28 | 198.6 | 5.95 | B2 | Raman and infrared | 4.5 | F 87% |
| 29 | 223.0 | 6.68 | A2 | Raman | 2.4 | F 97% |
| 30 | 228.4 | 6.85 | A1 | Raman and infrared | 2.8 | F 89% |
| 31 | 233.4 | 7.00 | B2 | Raman and infrared | 3.5 | F 98%; turns AgF groups |
| 32 | 262.7 | 7.88 | A2 | Raman | 2.7 | F 91%; stretches Ag–F |
| 33 | 292.1 | 8.76 | A1 | Raman and infrared | 2.8 | F 90%; stretches Ag–F |

The eigenvectors of the lowest and highest modes follow, weighted by mass and of unit length, with one partner of any degenerate set:

| Atom | 19 cm⁻¹ (B2) | 21 cm⁻¹ (B1) | 32 cm⁻¹ (B1) | 263 cm⁻¹ (A2) | 292 cm⁻¹ (A1) |
| --- | --- | --- | --- | --- | --- |
| F1 | 0.201 0.000 -0.028 | 0.000 -0.200 0.000 | 0.000 -0.041 0.000 | 0.000 0.168 0.000 | 0.000 0.000 -0.163 |
| F2 | -0.067 0.005 0.000 | -0.001 0.081 0.000 | 0.002 -0.074 0.000 | 0.000 0.000 0.652 | 0.000 0.000 0.649 |
| F3 | 0.201 0.000 0.028 | 0.000 -0.200 0.000 | 0.000 -0.041 0.000 | 0.000 -0.168 0.000 | 0.000 0.000 -0.163 |
| F4 | -0.067 -0.005 0.000 | 0.001 0.081 0.000 | -0.002 -0.074 0.000 | 0.000 0.000 -0.652 | 0.000 0.000 0.649 |
| Br1 | -0.195 0.000 0.092 | 0.000 0.151 0.000 | 0.000 0.362 0.000 | 0.000 0.045 0.000 | 0.009 0.000 -0.026 |
| Br2 | -0.195 0.000 -0.092 | 0.000 0.151 0.000 | 0.000 0.362 0.000 | 0.000 -0.045 0.000 | -0.009 0.000 -0.026 |
| Rb1 | -0.147 0.000 0.054 | 0.000 0.182 0.000 | 0.000 -0.178 0.000 | 0.000 0.023 0.000 | -0.001 0.000 -0.023 |
| Rb2 | -0.147 0.000 -0.055 | 0.000 0.182 0.000 | 0.000 -0.178 0.000 | 0.000 -0.023 0.000 | 0.001 0.000 -0.023 |
| Ag1 | -0.335 0.012 0.000 | -0.160 0.327 0.000 | 0.562 0.019 0.000 | 0.000 0.000 -0.210 | 0.000 0.000 -0.220 |
| Ag2 | -0.335 -0.012 0.000 | 0.160 0.327 0.000 | -0.562 0.019 0.000 | 0.000 0.000 0.210 | 0.000 0.000 -0.220 |
| Cs1 | 0.520 -0.032 0.000 | 0.051 -0.512 0.000 | 0.034 -0.112 0.000 | 0.000 0.000 0.004 | 0.000 0.000 0.053 |
| Cs2 | 0.520 0.032 0.000 | -0.051 -0.512 0.000 | -0.034 -0.112 0.000 | 0.000 0.000 -0.004 | 0.000 0.000 0.053 |

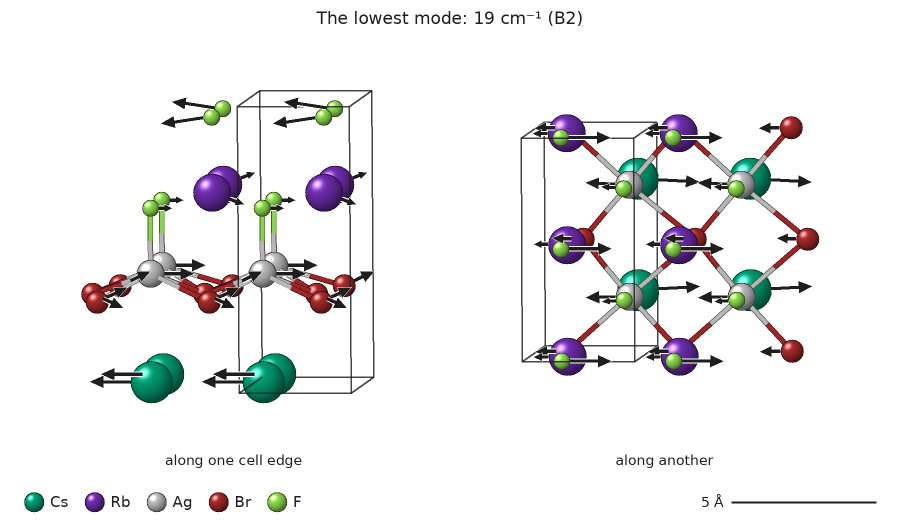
The lowest mode of polymorph S107 of CsRbAgBrF2, at 19 cm⁻¹ (B2). Its kinetic energy and motion: Cs 54%, Ag 22%. The arrows give the atoms' displacements, much enlarged and seen along two edges of the cell. Those under 15% of the largest are left out.

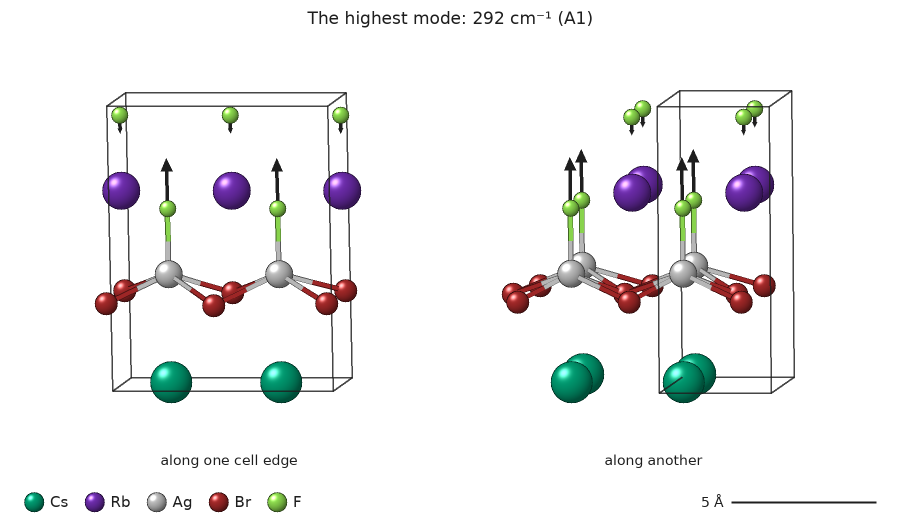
The highest mode of polymorph S107 of CsRbAgBrF2, at 292 cm⁻¹ (A1). Its kinetic energy and motion: F 90%; stretches Ag–F. The arrows give the atoms' displacements, much enlarged and seen along two edges of the cell. Those under 15% of the largest are left out.

### Convergence and error bars

To test the settings, a mode was frozen in, by 0.03 Å for the atom that moves most, in both senses. The table has its normal coordinate Q in Å √amu, and the returned forces projected on it, in eV/(Å √amu). The frequency is 521.47 times the root of (F₋ − F₊)/2Q.

| Mode | k-mesh | Cutoff (eV) | Q | F₊ | F₋ | cm⁻¹ |
| --- | --- | --- | --- | --- | --- | --- |
| 32 cm⁻¹ (B1) | 6×3×3 | 500 | 0.55400 | -0.002050 | 0.002050 | 31.72 |
| 32 cm⁻¹ (B1) | 9×5×4 | 500 | 0.55400 | -0.002043 | 0.002043 | 31.66 |
| 32 cm⁻¹ (B1) | 6×3×3 | 650 | 0.55400 | -0.002040 | 0.002040 | 31.64 |
| 292 cm⁻¹ (A1) | 6×3×3 | 500 | 0.20153 | -0.058348 | 0.068470 | 292.50 |
| 292 cm⁻¹ (A1) | 9×5×4 | 500 | 0.20153 | -0.058345 | 0.068476 | 292.51 |
| 292 cm⁻¹ (A1) | 6×3×3 | 650 | 0.20153 | -0.058951 | 0.067898 | 292.54 |

So the mode at 32 cm⁻¹ (B1) moves by 0.06 for the finer mesh, 0.08 for the higher cutoff, 0.16 for freezing the mode in place of single atoms and 0.03 for the noise in the force constants, which add in quadrature to ±0.2 cm⁻¹.

So the mode at 292 cm⁻¹ (A1) moves by 0.00 for the finer mesh, 0.04 for the higher cutoff, 0.45 for freezing the mode in place of single atoms and 0.03 for the noise in the force constants, which add in quadrature to ±0.5 cm⁻¹.

The error bars are numerical, and rounded up. They leave out the functional's own error, which is usually the larger, and all effects of temperature.

### Against the learned potential

The search for structures calculated the same modes in its learned interatomic potential, which is neither PET-MAD nor PET-OMat, and returned the frequencies in the last column.

| Place | DFT (cm⁻¹) | Potential (cm⁻¹) |
| --- | --- | --- |
| 1 | 19 | 18 |
| 2 | 21 | 19 |
| 3 | 32 | 23 |
| 4 | 34 | 37 |
| 5 | 34 | 38 |
| 6 | 41 | 42 |
| 7 | 45 | 43 |
| 8 | 47 | 51 |
| 9 | 50 | 51 |
| 10 | 53 | 52 |
| 11 | 53 | 55 |
| 12 | 62 | 63 |
| 13 | 75 | 72 |
| 14 | 76 | 73 |
| 15 | 94 | 100 |
| 16 | 103 | 101 |
| 17 | 109 | 107 |
| 18 | 115 | 114 |
| 19 | 125 | 138 |
| 20 | 135 | 146 |
| 21 | 141 | 146 |
| 22 | 157 | 156 |
| 23 | 158 | 157 |
| 24 | 162 | 159 |
| 25 | 179 | 171 |
| 26 | 182 | 176 |
| 27 | 182 | 176 |
| 28 | 199 | 193 |
| 29 | 223 | 224 |
| 30 | 228 | 225 |
| 31 | 233 | 232 |
| 32 | 263 | 263 |
| 33 | 292 | 294 |

Paired in order of frequency, the learned potential's 33 optical modes differ from DFT's by 5 cm⁻¹ in root mean square, and by 13 at most. Above 100 cm⁻¹ the potential is 0.9% lower at the median. Its lowest is 18 cm⁻¹ and its highest 294. Each method is on its own relaxed cell.

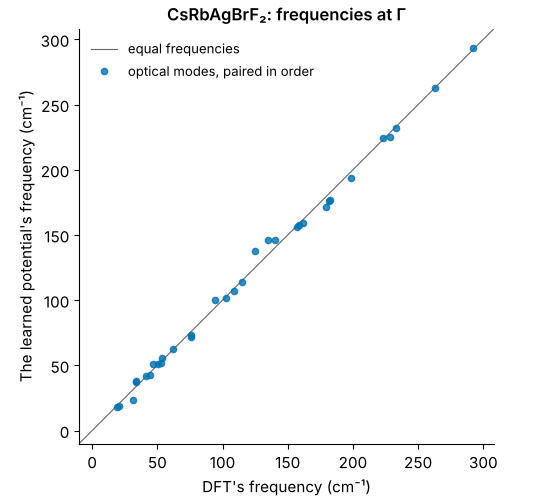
The optical frequencies at Γ of polymorph S107 of CsRbAgBrF2, in the learned potential against DFT, paired in order of frequency and not by symmetry. An imaginary frequency is drawn as negative.

```
Our DFT code, r²SCAN+rVV10, a relaxation of the cell and the atoms: 12 atoms (Pma2 at rest), 6×3×3 k-points, 500 eV, 107 s on 16 CPU threads (Intel(R) Xeon(R) Processor)
Our DFT code, r²SCAN+rVV10, the forces and stress at rest: 12 atoms (Pma2 at rest), 6×3×3 k-points, 500 eV, 19 s on 16 CPU threads (Intel(R) Xeon(R) Processor @ 2.30GHz)
Our DFT code, r²SCAN+rVV10, the forces of a displaced cell: 12 atoms (Pma2 at rest), 6×3×3 k-points, 500 eV, 19 s (median of 14 runs) on 16 CPU threads (Intel(R) Xeon(R) Processor @ 2.30GHz)
Our DFT code, r²SCAN+rVV10, the forces of a displaced cell: 12 atoms (Pma2 at rest), 6×3×3 k-points, 500 eV, 18 s (median of 7 runs) on 16 CPU threads (Intel(R) Xeon(R) Processor)
Our DFT code, r²SCAN+rVV10, the forces of a frozen mode: 12 atoms (Pma2 at rest), 6×3×3 k-points, 500 eV, 20 s (median of 2 runs) on 16 CPU threads (Intel(R) Xeon(R) Processor @ 2.30GHz)
Our DFT code, r²SCAN+rVV10, the forces of a frozen mode: 12 atoms (Pma2 at rest), 6×3×3 k-points, 500 eV, 16 s (median of 2 runs) on 16 CPU threads (Intel(R) Xeon(R) Processor)
Our DFT code, r²SCAN+rVV10, the forces of a frozen mode: 12 atoms (Pma2 at rest), 9×5×4 k-points, 500 eV, 22 s (median of 2 runs) on 16 CPU threads (Intel(R) Xeon(R) Processor @ 2.30GHz)
Our DFT code, r²SCAN+rVV10, the forces of a frozen mode: 12 atoms (Pma2 at rest), 9×5×4 k-points, 500 eV, 32 s (median of 2 runs) on 16 CPU threads (Intel(R) Xeon(R) Processor)
Our DFT code, r²SCAN+rVV10, the forces of a frozen mode: 12 atoms (Pma2 at rest), 6×3×3 k-points, 650 eV, 29 s (median of 2 runs) on 16 CPU threads (Intel(R) Xeon(R) Processor @ 2.30GHz)
Our DFT code, r²SCAN+rVV10, the forces of a frozen mode: 12 atoms (Pma2 at rest), 6×3×3 k-points, 650 eV, 26 s (median of 2 runs) on 16 CPU threads (Intel(R) Xeon(R) Processor)
```

### Limits

Only Γ was calculated, so these modes say nothing of distortions that enlarge the cell. They are harmonic, at 0 K.

## Permittivity and Born charges: polymorph S107 of CsRbAgBrF2

The state of this polymorph that was run is S130.

### The electrons' response

A steady field polarises the electrons while the nuclei stay where they are. Density-functional perturbation theory gives that response, local fields included, here in r²SCAN in our DFT code, starting from a mesh of 5×3×2 k-points. The cell is the one that was relaxed for the vibrations, in r²SCAN+rVV10, and the axes are its Cartesian ones. The gap in this run is 2.48 eV.

It printed the following, with the sites numbered from 0 in the order F1, F2, F3, F4, Br1, Br2, Rb1, Rb2, Ag1, Ag2, Cs1, Cs2.

```
  ε∞ (high-frequency dielectric tensor):
        3.098934     0.000000     0.000269
        0.000000     3.153074     0.000000
        0.000269     0.000000     2.508976
  Born effective charges Z* (e; rows j = field, columns β = displacement):
    site 0:
        -1.37292    0.00000   -0.00612
         0.00000   -1.36646   -0.00000
        -0.00188   -0.00000   -1.36432
    site 1:
        -1.13100   -0.02455    0.00014
        -0.03248   -1.13909   -0.00001
         0.00014   -0.00001   -1.43742
    site 2:
        -1.37293   -0.00000    0.00611
        -0.00000   -1.36646    0.00000
         0.00188    0.00000   -1.36431
    site 3:
        -1.13100    0.02455    0.00014
         0.03248   -1.13909    0.00001
         0.00014    0.00001   -1.43742
    site 4:
        -1.42994    0.00000   -0.00775
         0.00000   -1.49606   -0.00000
         0.01404   -0.00000   -0.63950
    site 5:
        -1.42993   -0.00000    0.00703
        -0.00000   -1.49606    0.00000
        -0.01476   -0.00000   -0.63951
    site 6:
         1.20187   -0.00000    0.00448
        -0.00000    1.19750    0.00000
         0.00455    0.00000    1.38323
    site 7:
         1.20188    0.00000   -0.00464
         0.00000    1.19750   -0.00000
        -0.00471   -0.00000    1.38322
    site 8:
         1.28013    0.06024    0.00016
         0.12212    1.34893    0.00006
         0.00016    0.00003    0.93216
    site 9:
         1.28013   -0.06024    0.00016
        -0.12212    1.34893   -0.00006
         0.00016   -0.00003    0.93216
    site 10:
         1.45186   -0.01999    0.00015
         0.00202    1.45517    0.00000
         0.00015   -0.00001    1.12586
    site 11:
         1.45186    0.01999    0.00015
        -0.00202    1.45517   -0.00000
         0.00015    0.00001    1.12586
  Z* charge neutrality: 2.641e-2 e pre-enforcement
  solved inside a basis spanned on kpoints, on 6×4×2 k-points, its susceptibility summed on 10×4×4: ε∞ is read to err by 1.5e-2, Z* by 3.7e-2 e
```

From the change between its meshes, our DFT code puts the error of ε∞ at 0.015 and that of the charges at 0.037 e.

The principal values of the electronic permittivity ε∞ are 2.509, 3.099 and 3.153, with a mean of 2.920. Their square roots, 1.584, 1.760 and 1.776, are the refractive indices well below the gap and above the vibrations.

### Born charges

A Born charge Z*(αβ) is the dipole along α that appears for each Å that the atom moves along β, which is also the force along β in a field along α. The charges have to sum to zero over the cell. Our DFT code's raw ones missed that by 0.026 e, which it took off itself. The printed tensors come to the following in e, for one atom of each site:

| Site | Atoms | Mean | Principal values of the symmetric part |
| --- | --- | --- | --- |
| F1 | 2 | -1.368 | -1.37 -1.37 -1.36 |
| F2 | 2 | -1.236 | -1.44 -1.16 -1.11 |
| Br1 | 2 | -1.189 | -1.50 -1.43 -0.64 |
| Rb1 | 2 | 1.261 | 1.20 1.20 1.38 |
| Ag1 | 2 | 1.187 | 0.93 1.22 1.41 |
| Cs1 | 2 | 1.344 | 1.13 1.44 1.46 |

The mean Born charges are -1.30 on F (nominally -1), -1.19 on Br (nominally -1), +1.26 on Rb (nominally +1), +1.19 on Ag (nominally +1) and +1.34 on Cs (nominally +1). A Born charge differs from the ion's own charge because electrons shift along the bonds as their lengths change. The nominal charges are only those assumed for the formula, and needn't be the ions' own.

### The lattice's part

In a slow field the ions move too, along the modes that were calculated for the vibrations at Γ. A mode with the mass-weighted eigenvector e has the dipole p(α) = Σ Z*(αβ) e(β)/√m, summed over the atoms, and adds 4π(e²/4πε₀) p(α) p(β)/(V ω²) to the permittivity, where e²/4πε₀ = 14.400 eV Å.

For the mode that adds most, at 32 cm⁻¹ (B1), |p|² is 0.01268 e²/amu, ω² is 0.00366 eV/Å²/amu and V is 301.32 Å³. So it adds 4π × 14.400 × 0.01268/(301.32 × 0.00366) = 2.079 to the trace, or 0.693 to the mean. All the real modes that carry a dipole follow.

| cm⁻¹ | Symmetry | Dipole p (e/√amu) | Δε xx | yy | zz | yz | xz | xy | Mean |
| --- | --- | --- | --- | --- | --- | --- | --- | --- | --- |
| 18.7 | B2 | -0.0190 0.0000 0.0000 | 0.168 | 0.000 | 0.000 | 0.000 | 0.000 | 0.000 | 0.056 |
| 20.8 | B1 | 0.0000 0.0313 0.0000 | 0.000 | 0.369 | 0.000 | 0.000 | 0.000 | 0.000 | 0.123 |
| 31.6 | B1 | 0.0000 -0.1126 0.0000 | 0.000 | 2.079 | 0.000 | 0.000 | 0.000 | 0.000 | 0.693 |
| 33.8 | B1 | 0.0000 0.0413 0.0000 | 0.000 | 0.243 | 0.000 | 0.000 | 0.000 | 0.000 | 0.081 |
| 34.0 | B2 | 0.0199 0.0000 0.0000 | 0.056 | 0.000 | 0.000 | 0.000 | 0.000 | 0.000 | 0.019 |
| 44.6 | A1 | 0.0000 0.0000 0.0551 | 0.000 | 0.000 | 0.250 | 0.000 | 0.000 | 0.000 | 0.083 |
| 46.7 | B2 | 0.1549 0.0000 0.0001 | 1.799 | 0.000 | 0.000 | 0.000 | 0.001 | 0.000 | 0.600 |
| 52.6 | B2 | 0.0271 0.0000 0.0000 | 0.043 | 0.000 | 0.000 | 0.000 | 0.000 | 0.000 | 0.014 |
| 53.4 | B1 | 0.0000 0.0004 0.0000 | 0.000 | 0.000 | 0.000 | 0.000 | 0.000 | 0.000 | 0.000 |
| 62.3 | A1 | -0.0001 0.0000 0.1433 | 0.000 | 0.000 | 0.865 | 0.000 | 0.000 | 0.000 | 0.288 |
| 75.5 | A1 | 0.0000 0.0000 -0.0010 | 0.000 | 0.000 | 0.000 | 0.000 | 0.000 | 0.000 | 0.000 |
| 75.7 | B2 | -0.1523 0.0000 -0.0001 | 0.660 | 0.000 | 0.000 | 0.000 | 0.000 | 0.000 | 0.220 |
| 94.4 | A1 | -0.0001 0.0000 0.1248 | 0.000 | 0.000 | 0.285 | 0.000 | 0.000 | 0.000 | 0.095 |
| 103.0 | A1 | 0.0000 0.0000 0.0501 | 0.000 | 0.000 | 0.039 | 0.000 | 0.000 | 0.000 | 0.013 |
| 108.6 | B2 | 0.0231 0.0000 0.0000 | 0.007 | 0.000 | 0.000 | 0.000 | 0.000 | 0.000 | 0.002 |
| 125.3 | B1 | 0.0000 0.3249 0.0000 | 0.000 | 1.099 | 0.000 | 0.000 | 0.000 | 0.000 | 0.366 |
| 134.6 | B2 | -0.2391 0.0000 -0.0001 | 0.515 | 0.000 | 0.000 | 0.000 | 0.000 | 0.000 | 0.172 |
| 157.3 | B1 | 0.0000 -0.4882 0.0000 | 0.000 | 1.572 | 0.000 | 0.000 | 0.000 | 0.000 | 0.524 |
| 158.5 | B2 | -0.4894 0.0000 -0.0002 | 1.557 | 0.000 | 0.000 | 0.000 | 0.001 | 0.000 | 0.519 |
| 161.8 | A1 | 0.0000 0.0000 -0.0022 | 0.000 | 0.000 | 0.000 | 0.000 | 0.000 | 0.000 | 0.000 |
| 179.2 | B1 | 0.0000 -0.0416 0.0000 | 0.000 | 0.009 | 0.000 | 0.000 | 0.000 | 0.000 | 0.003 |
| 181.9 | B1 | 0.0000 -0.3575 0.0000 | 0.000 | 0.631 | 0.000 | 0.000 | 0.000 | 0.000 | 0.210 |
| 182.3 | B2 | 0.3666 0.0000 0.0002 | 0.661 | 0.000 | 0.000 | 0.000 | 0.000 | 0.000 | 0.220 |
| 198.6 | B2 | 0.0029 0.0000 0.0000 | 0.000 | 0.000 | 0.000 | 0.000 | 0.000 | 0.000 | 0.000 |
| 228.4 | A1 | -0.0003 0.0000 0.5779 | 0.000 | 0.000 | 1.046 | 0.000 | 0.000 | 0.000 | 0.349 |
| 233.4 | B2 | -0.0032 0.0000 0.0000 | 0.000 | 0.000 | 0.000 | 0.000 | 0.000 | 0.000 | 0.000 |
| 292.1 | A1 | 0.0002 0.0000 -0.3579 | 0.000 | 0.000 | 0.245 | 0.000 | 0.000 | 0.000 | 0.082 |

With ε∞, the static permittivity is:

```
8.567  0.000  0.002
0.000  9.155  0.000
0.002  0.000  5.238
```

Its principal values are 5.24, 8.57 and 9.16, with a mean of 7.65, of which the lattice gives 62%. It is the value at fixed cell shape, harmonic and at 0 K.

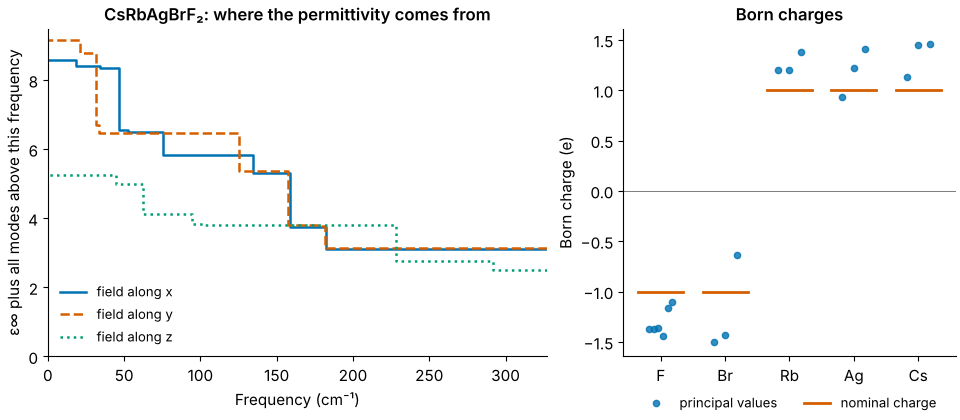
Left: the diagonal entries of the permittivity of polymorph S107 of CsRbAgBrF2, as ε∞ plus what each real polar mode adds, summed from the highest mode down, so that they reach the static values at zero frequency. Right: the three principal values of the Born charge of each site, by element.

### Longitudinal modes

A long longitudinal wave of polarisation carries its own field, which stiffens it. For a wave along the unit vector q, the dynamical matrix gains 4π(e²/4πε₀) (q·p)(q·p)′/(V q·ε∞·q) between any two polar modes. The table has the polar modes' frequencies in cm⁻¹, in order, without that field and for waves along each axis. A row needn't be one mode throughout, since the field mixes them.

| No field | q along x | q along y | q along z |
| --- | --- | --- | --- |
| 18.7 | 18.9 | 18.7 | 18.7 |
| 20.8 | 20.8 | 21.2 | 20.8 |
| 31.6 | 31.6 | 33.5 | 31.6 |
| 33.8 | 33.8 | 34.0 | 33.8 |
| 34.0 | 34.1 | 37.2 | 34.0 |
| 44.6 | 44.6 | 44.6 | 45.5 |
| 46.7 | 51.5 | 46.7 | 46.7 |
| 52.6 | 53.3 | 52.6 | 52.6 |
| 53.4 | 53.4 | 53.4 | 53.4 |
| 62.3 | 62.3 | 62.3 | 68.1 |
| 75.5 | 75.5 | 75.5 | 75.5 |
| 75.7 | 79.9 | 75.7 | 75.7 |
| 94.4 | 94.4 | 94.4 | 97.9 |
| 103.0 | 103.0 | 103.0 | 103.9 |
| 108.6 | 108.7 | 108.6 | 108.6 |
| 125.3 | 125.3 | 132.2 | 125.3 |
| 134.6 | 137.9 | 134.6 | 134.6 |
| 157.3 | 157.3 | 158.5 | 157.3 |
| 158.5 | 161.8 | 161.8 | 158.5 |
| 161.8 | 172.6 | 172.1 | 161.8 |
| 179.2 | 179.2 | 179.3 | 179.2 |
| 181.9 | 181.9 | 182.3 | 181.9 |
| 182.3 | 198.6 | 198.6 | 182.3 |
| 198.6 | 227.5 | 226.6 | 198.6 |
| 228.4 | 228.4 | 228.4 | 233.4 |
| 233.4 | 233.4 | 233.4 | 259.7 |
| 292.1 | 292.1 | 292.1 | 318.0 |

The Lyddane–Sachs–Teller relation checks the bookkeeping: the product of the squared frequencies with the field, over that without it, has to equal ε(0)/ε∞ along q. Along x the product is 2.764, and 8.567/3.099 = 2.764. Along y the product is 2.904, and 9.155/3.153 = 2.904. Along z the product is 2.088, and 5.238/2.509 = 2.088.

Over all directions the highest polar vibration reaches 318 cm⁻¹, against 292 without the field.

### Error bars

The response was calculated again on the same structure in HSE06, from a mesh of 4×2×2, to see how much rests on the functional. That run printed:

```
  ε∞ (high-frequency dielectric tensor):
        2.936139     0.000000     0.000226
        0.000000     2.981321     0.000000
        0.000226     0.000000     2.439971
  Born effective charges Z* (e; rows j = field, columns β = displacement):
    site 0:
        -1.36390    0.00000   -0.00602
         0.00000   -1.35815   -0.00000
        -0.00273   -0.00000   -1.36637
    site 1:
        -1.14210   -0.02103    0.00014
        -0.02985   -1.14939   -0.00001
         0.00014   -0.00001   -1.44923
    site 2:
        -1.36391   -0.00000    0.00602
        -0.00000   -1.35815    0.00000
         0.00273    0.00000   -1.36636
    site 3:
        -1.14210    0.02103    0.00014
         0.02985   -1.14939    0.00001
         0.00014    0.00001   -1.44923
    site 4:
        -1.46448    0.00000   -0.01150
         0.00000   -1.52327   -0.00000
         0.00909   -0.00000   -0.65462
    site 5:
        -1.46448   -0.00000    0.01076
        -0.00000   -1.52327   -0.00000
        -0.00983   -0.00000   -0.65462
    site 6:
         1.20456   -0.00000    0.00727
        -0.00000    1.19745    0.00000
         0.00531    0.00000    1.39364
    site 7:
         1.20457    0.00000   -0.00744
         0.00000    1.19745   -0.00000
        -0.00548   -0.00000    1.39363
    site 8:
         1.31228    0.06149    0.00017
         0.12092    1.37886    0.00006
         0.00017    0.00003    0.94614
    site 9:
         1.31228   -0.06149    0.00017
        -0.12092    1.37886   -0.00006
         0.00017   -0.00003    0.94614
    site 10:
         1.45365   -0.01660    0.00015
         0.00456    1.45450    0.00000
         0.00015   -0.00001    1.13043
    site 11:
         1.45365    0.01660    0.00015
        -0.00456    1.45450   -0.00000
         0.00015    0.00001    1.13043
  Z* charge neutrality: 4.311e-4 e pre-enforcement
```

Its mean ε∞ is 2.7858, and its Born charges differ from the first run's by at most 0.035 e. Our DFT code warns that this run's mesh is coarse for a field.

The mean of ε∞ is 2.92 ± 0.02. Worked out again, it changes by 0.015 with ε∞ raised by the program's estimate of its error. With the field's response in HSE06 instead it is 2.79, which the error bar leaves out.

The mean static permittivity is 7.65 ± 0.25. Worked out again, it changes by 0.064 with every frequency raised by 0.61%, as the tests moved the first frozen mode, with its noise added in quadrature; by 0.237 with the Born charges raised by the program's estimate of their error; by 0.015 with ε∞ raised by the program's estimate of its error. In quadrature those give 0.246. With the field's response in HSE06 instead it is 7.62, which the error bar leaves out.

The error bars are numerical, and rounded up. They leave out the functional's own error, which is usually the larger, and all effects of temperature.

```
Our DFT code, r²SCAN, ε∞ and the Born charges: 12 atoms (Pma2 at rest), 5×3×2 k-points, 500 eV, 120 s on 16 CPU threads (Intel(R) Xeon(R) Processor @ 2.30GHz)
Our DFT code, HSE06, ε∞ and the Born charges: 12 atoms (Pma2 at rest), 4×2×2 k-points, 500 eV, 8.1 min on 16 CPU threads (Intel(R) Xeon(R) Processor @ 2.30GHz)
```

### Limits

The static value is harmonic, at 0 K and fixed cell shape, and leaves out any conduction by ions or electrons.

## Piezoelectricity, polarisation and second harmonics: polymorph S107 of CsRbAgBrF2

The state of this polymorph that was run is S130.

### Strained cells

The point group mm2 has no inversion centre, so a strain can polarise the crystal. The relaxed cell was strained in each of the six ways, in both senses, with the atoms held at their fractional places. Each cell gave its polarisation as a Berry phase, its stress and its forces, in r²SCAN+rVV10 in our DFT code, on a mesh of 7×4×3 k-points. Shears are engineering strains, and a positive stress is a tension. The phases are along the cell's three vectors, in cycles, and only their changes mean anything. For each cell our DFT code printed the axis, the mesh, and the electronic, ionic and total phases, and returned the stress in GPa, as xx, yy, zz, yz, xz and xy, and the forces in eV/Å:

```
strain xx +1%
b1 7×4×3 -0.67024854 73.67024337 72.99999483
b2 7×4×3 0.00000000 46.50000000 46.50000000
b3 7×4×3 0.05664280 54.35690725 54.41355005
stress 0.5543 0.3334 0.1306 0.0000 0.0001 0.0000
F1 -0.00063 0.00000 0.01865
F2 0.00000 0.00000 -0.00152
F3 0.00059 0.00000 0.01865
F4 0.00000 0.00000 -0.00152
Br1 -0.02679 0.00000 0.02229
Br2 0.02674 0.00000 0.02229
Rb1 0.00014 0.00000 -0.00707
Rb2 -0.00012 0.00000 -0.00708
Ag1 0.00001 0.00002 -0.00861
Ag2 0.00001 -0.00002 -0.00861
Cs1 0.00002 0.00000 -0.02378
Cs2 0.00002 0.00000 -0.02378

strain xx -1%
b1 7×4×3 -0.67023880 73.67024337 73.00000457
b2 7×4×3 0.00000000 46.50000000 46.50000000
b3 7×4×3 0.05311386 54.35690725 54.41002112
stress -0.5854 -0.3633 -0.1410 0.0000 -0.0001 0.0000
F1 0.00061 0.00000 -0.02009
F2 0.00000 0.00000 0.00112
F3 -0.00056 0.00000 -0.02009
F4 0.00000 0.00000 0.00112
Br1 0.02802 0.00000 -0.02391
Br2 -0.02797 0.00000 -0.02391
Rb1 -0.00017 0.00000 0.00793
Rb2 0.00015 0.00000 0.00793
Ag1 -0.00002 -0.00002 0.01017
Ag2 -0.00002 0.00002 0.01017
Cs1 0.00001 0.00000 0.02473
Cs2 0.00001 0.00000 0.02473

strain yy +1%
b1 7×4×3 -0.67024337 73.67024337 73.00000000
b2 7×4×3 0.00000000 46.50000000 46.50000000
b3 7×4×3 0.05663451 54.35690725 54.41354176
stress 0.3338 0.5836 0.1371 0.0000 0.0001 0.0000
F1 -0.00046 0.00000 0.01819
F2 0.00000 0.00000 -0.00301
F3 0.00044 0.00000 0.01819
F4 0.00000 0.00000 -0.00301
Br1 -0.02343 0.00000 0.02486
Br2 0.02341 0.00000 0.02488
Rb1 0.00053 0.00000 -0.00720
Rb2 -0.00052 0.00000 -0.00720
Ag1 0.00000 0.00000 -0.01068
Ag2 0.00000 0.00000 -0.01068
Cs1 0.00001 0.00000 -0.02221
Cs2 0.00001 0.00000 -0.02221

strain yy -1%
b1 7×4×3 -0.67024337 73.67024337 73.00000000
b2 7×4×3 -0.00000000 46.50000000 46.50000000
b3 7×4×3 0.05312418 54.35690725 54.41003143
stress -0.3629 -0.6187 -0.1482 0.0000 -0.0001 0.0000
F1 0.00047 0.00000 -0.01958
F2 0.00000 0.00000 0.00262
F3 -0.00045 0.00000 -0.01958
F4 0.00000 0.00000 0.00262
Br1 0.02666 0.00000 -0.02694
Br2 -0.02663 0.00000 -0.02697
Rb1 -0.00057 0.00000 0.00803
Rb2 0.00056 0.00000 0.00803
Ag1 -0.00001 0.00000 0.01276
Ag2 -0.00001 0.00000 0.01276
Cs1 -0.00001 0.00000 0.02307
Cs2 -0.00001 0.00000 0.02307

strain zz +1%
b1 7×4×3 -0.67023862 73.67024337 73.00000475
b2 7×4×3 0.00000000 46.50000000 46.50000000
b3 7×4×3 0.05096331 54.35690723 54.40787055
stress 0.1338 0.1391 0.5906 0.0000 -0.0001 0.0000
F1 0.00046 0.00000 -0.03145
F2 0.00005 0.00000 -0.09697
F3 -0.00040 0.00000 -0.03146
F4 0.00005 0.00000 -0.09697
Br1 -0.01118 0.00000 0.02597
Br2 0.01119 0.00000 0.02600
Rb1 -0.00138 0.00000 0.03363
Rb2 0.00134 0.00000 0.03364
Ag1 -0.00004 -0.00002 0.06731
Ag2 -0.00004 0.00002 0.06731
Cs1 0.00002 0.00000 0.00143
Cs2 0.00002 0.00000 0.00143

strain zz -1%
b1 7×4×3 -0.67024924 73.67024337 72.99999413
b2 7×4×3 0.00000000 46.50000000 46.50000000
b3 7×4×3 0.05889419 54.35690725 54.41580144
stress -0.1378 -0.1462 -0.6694 0.0000 0.0002 0.0000
F1 -0.00052 0.00000 0.03846
F2 -0.00006 0.00000 0.11014
F3 0.00046 0.00000 0.03846
F4 -0.00006 0.00000 0.11014
Br1 0.01302 0.00000 -0.02813
Br2 -0.01303 0.00000 -0.02817
Rb1 0.00163 0.00000 -0.03779
Rb2 -0.00158 0.00000 -0.03780
Ag1 0.00005 0.00002 -0.07891
Ag2 0.00005 -0.00002 -0.07891
Cs1 0.00005 0.00000 -0.00384
Cs2 0.00005 0.00000 -0.00384

strain yz +2%
b1 7×4×3 -0.67024421 73.67024337 72.99999916
b2 7×4×3 0.00572220 46.50000000 46.50572220
b3 7×4×3 0.05490372 54.35690725 54.41181097
stress -0.0065 -0.0008 -0.0052 0.1660 0.0000 0.0001
F1 -0.00001 0.02814 -0.00004
F2 -0.00349 0.00703 -0.00022
F3 0.00000 0.02814 -0.00004
F4 0.00349 0.00703 -0.00020
Br1 0.00213 0.04472 0.00067
Br2 -0.00213 0.04478 0.00066
Rb1 0.00003 -0.01773 0.00058
Rb2 -0.00002 -0.01773 0.00058
Ag1 -0.03585 -0.03274 -0.00011
Ag2 0.03586 -0.03274 -0.00007
Cs1 0.00498 -0.02947 -0.00094
Cs2 -0.00491 -0.02947 -0.00094

strain yz -2%
b1 7×4×3 -0.67024421 73.67024337 72.99999916
b2 7×4×3 -0.00572220 46.50000000 46.49427780
b3 7×4×3 0.05490372 54.35690725 54.41181097
stress -0.0065 -0.0008 -0.0052 -0.1660 0.0000 -0.0001
F1 -0.00001 -0.02814 -0.00004
F2 0.00349 -0.00703 -0.00020
F3 0.00000 -0.02814 -0.00004
F4 -0.00349 -0.00703 -0.00022
Br1 0.00213 -0.04472 0.00067
Br2 -0.00213 -0.04478 0.00066
Rb1 0.00003 0.01773 0.00058
Rb2 -0.00002 0.01773 0.00058
Ag1 0.03586 0.03274 -0.00007
Ag2 -0.03585 0.03274 -0.00011
Cs1 -0.00491 0.02947 -0.00094
Cs2 0.00498 0.02947 -0.00094

strain xz +2%
b1 7×4×3 -0.65862745 73.67024337 73.01161592
b2 7×4×3 -0.00000000 46.50000000 46.50000000
b3 7×4×3 0.05490423 54.35690725 54.41181148
stress 0.0018 -0.0074 -0.0053 0.0000 0.1521 0.0000
F1 0.02817 0.00000 0.00208
F2 0.00797 -0.00359 -0.00016
F3 0.02811 0.00000 -0.00205
F4 0.00797 0.00359 -0.00016
Br1 0.03551 0.00000 -0.02293
Br2 0.03325 0.00000 0.02411
Rb1 -0.01767 0.00000 -0.00276
Rb2 -0.01773 0.00000 0.00384
Ag1 -0.02167 -0.03483 -0.00019
Ag2 -0.02167 0.03483 -0.00019
Cs1 -0.03108 0.00621 -0.00084
Cs2 -0.03108 -0.00621 -0.00084

strain xz -2%
b1 7×4×3 -0.68186137 73.67024337 72.98838201
b2 7×4×3 0.00000000 46.50000000 46.50000000
b3 7×4×3 0.05489374 54.35690725 54.41180099
stress 0.0013 -0.0078 -0.0046 0.0000 -0.1521 0.0000
F1 -0.02811 0.00000 -0.00217
F2 -0.00797 0.00359 -0.00036
F3 -0.02817 0.00000 0.00195
F4 -0.00797 -0.00359 -0.00036
Br1 -0.03325 0.00000 0.02408
Br2 -0.03552 0.00000 -0.02295
Rb1 0.01772 0.00000 0.00393
Rb2 0.01767 0.00000 -0.00266
Ag1 0.02167 0.03484 -0.00002
Ag2 0.02167 -0.03484 -0.00002
Cs1 0.03115 -0.00621 -0.00076
Cs2 0.03115 0.00621 -0.00076

strain xy +2%
b1 7×4×3 -0.67024360 73.67024337 72.99999977
b2 7×4×3 -0.00000261 46.50000000 46.49999739
b3 7×4×3 0.05478277 54.35690725 54.41169002
stress -0.0278 -0.0328 -0.0136 0.0001 0.0000 0.3963
F1 -0.00006 0.00151 -0.00244
F2 0.00001 0.00000 -0.01090
F3 0.00006 -0.00153 -0.00244
F4 -0.00001 0.00000 0.00942
Br1 0.00574 -0.06004 -0.00263
Br2 -0.00573 0.06000 -0.00264
Rb1 -0.00012 0.00287 0.00138
Rb2 0.00012 -0.00285 0.00138
Ag1 0.00002 0.00001 -0.01322
Ag2 -0.00003 0.00002 0.01685
Cs1 0.00001 0.00001 0.00772
Cs2 0.00002 0.00001 -0.00257

strain xy -2%
b1 7×4×3 -0.67024360 73.67024337 72.99999977
b2 7×4×3 0.00000261 46.50000000 46.50000261
b3 7×4×3 0.05478277 54.35690725 54.41169002
stress -0.0278 -0.0328 -0.0136 -0.0001 0.0000 -0.3963
F1 -0.00006 -0.00151 -0.00244
F2 -0.00001 0.00000 0.00942
F3 0.00006 0.00153 -0.00244
F4 0.00001 0.00000 -0.01090
Br1 0.00574 0.06004 -0.00263
Br2 -0.00573 -0.06000 -0.00264
Rb1 -0.00012 -0.00287 0.00138
Rb2 0.00012 0.00285 0.00138
Ag1 -0.00003 -0.00002 0.01685
Ag2 0.00002 -0.00001 -0.01322
Cs1 0.00002 -0.00001 -0.00257
Cs2 0.00001 -0.00001 0.00772
```

A change of one cycle is a polarisation of one electron's charge times that vector over the volume. For the strain zz the phases change by 0.00001, 0.00000, -0.00793 over 2%. Multiplying by the unstrained vectors, dividing by 301.32 Å³ and by the strain, and taking 1 e/Å² as 16.022 C/m² gives 0.000, 0.000, -0.210 C/m² along x, y and z. Here and below a 3×6 matrix has the polarisation along x, y and z as rows and the strains xx, yy, zz, yz, xz and xy as columns. With the atoms held, and averaged over the symmetry, the piezoelectric tensor e in C/m² is:

```
 0.000   0.000   0.000   0.000   0.121   0.000
 0.000   0.000   0.000   0.118   0.000   0.000
 0.093   0.093  -0.210   0.000   0.000   0.000
```

Real atoms don't stay put. The strain's forces on them, Λ, shift them by Φ⁻¹Λ, where Φ is the force constants, and the Born charges turn those shifts into a polarisation. The shifts, in Å for a strain of 1, are the following for one atom of each site, along x, y and z:

| Site | xx | yy | zz | yz | xz | xy |
| --- | --- | --- | --- | --- | --- | --- |
| F1 | -0.06 0.00 0.10 | -0.04 0.00 0.17 | 0.00 0.00 -0.80 | 0.00 0.66 0.00 | -0.20 0.00 0.49 | 0.00 0.09 0.00 |
| F2 | 0.00 0.00 0.80 | 0.00 0.00 0.57 | 0.00 0.00 -1.62 | -0.01 -0.61 0.00 | -0.36 -0.09 0.00 | 0.00 0.00 -0.28 |
| Br1 | -3.47 0.00 0.56 | -2.96 0.00 0.72 | -0.57 0.00 0.74 | 0.00 0.79 0.00 | 1.32 0.00 -0.70 | 0.00 -0.45 0.00 |
| Rb1 | 0.05 0.00 -0.24 | 0.07 0.00 -0.21 | -0.08 0.00 0.40 | 0.00 -1.01 0.00 | -0.75 0.00 -0.45 | 0.00 -0.08 0.00 |
| Ag1 | 0.00 0.00 0.47 | 0.00 0.00 0.24 | 0.00 0.00 0.52 | -0.68 0.47 0.00 | 1.12 -0.14 0.00 | 0.00 0.00 -0.30 |
| Cs1 | 0.00 0.00 -1.69 | 0.00 0.00 -1.49 | 0.00 0.00 0.76 | 0.23 -0.30 0.00 | -1.14 0.22 0.00 | 0.00 0.00 0.21 |

They add this to e, in C/m²:

```
 0.000   0.000   0.000   0.000  -0.248   0.000
 0.000   0.000   0.000  -0.262   0.000   0.000
-0.370  -0.351   0.515   0.000  -0.001   0.000
```

So the whole tensor is:

```
 0.000   0.000   0.000   0.000  -0.128   0.000
 0.000   0.000   0.000  -0.144   0.000   0.000
-0.276  -0.258   0.305   0.000   0.000   0.000
```

Its largest entry has a size of 0.30 ± 0.02 C/m². Worked out again, it changes by 0.006 with every frequency raised by 0.61%, as the tests moved the first frozen mode, with its noise added in quadrature; by 0.013 with the Born charges raised by the program's estimate of their error. In quadrature those give 0.014. With the field's response in HSE06 instead it is 0.31 C/m², which the error bar leaves out.

The same shifts lower the elastic constants by ΛᵀΦ⁻¹Λ/V, from a mean of 60.0 GPa for C₁₁, C₂₂ and C₃₃ with the atoms held to 40.5. At zero field, in GPa, they are:

```
41.3  20.4  14.3   0.0   0.0   0.0
20.4  46.6  14.6   0.0   0.0   0.0
14.3  14.6  33.5   0.0   0.0   0.0
 0.0   0.0   0.0   3.7   0.0   0.0
 0.0   0.0   0.0   0.0   3.0   0.0
 0.0   0.0   0.0   0.0   0.0  17.9
```

The response to a stress is d = e C⁻¹, in pC/N:

```
  0.02    0.00   -0.03    0.00  -42.50    0.00
  0.00    0.00    0.00  -38.82    0.00    0.02
 -8.92   -6.62   15.82    0.00   -0.04    0.00
```

Over all directions, the largest longitudinal coefficient, the charge on two faces for a force across them, is 17.3 ± 1.1 pC/N, along (-0.87, 0.00, -0.50). Worked out again, it changes by 0.72 with every frequency raised by 0.61%, as the tests moved the first frozen mode, with its noise added in quadrature; by 0.81 with the Born charges raised by the program's estimate of their error. In quadrature those give 1.08. With the field's response in HSE06 instead it is 17.4 pC/N, which the error bar leaves out. The strained cells' mesh, cutoff and step weren't tested, and aren't in these error bars. In Kelvin's form, which doubles the shear constants, the lowest eigenvalue of the elastic constants is 6.0 GPa.

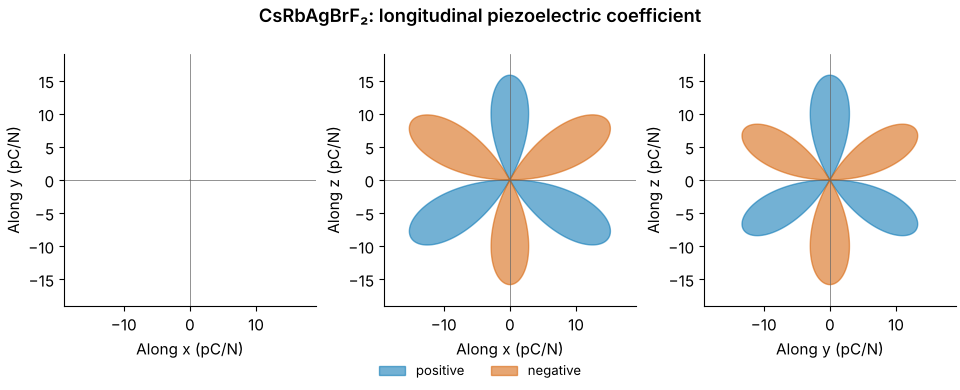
The longitudinal piezoelectric coefficient of polymorph S107 of CsRbAgBrF2 in the three Cartesian planes. The distance from the centre is its size along that direction, and the colour its sign. A plane that looks empty has almost none.

### Polarisation

The point group mm2 is polar. A polarisation has a meaning only against a non-polar reference, and the nearest centrosymmetric arrangement that was found in this cell needs an atom to move by 1.97 Å, so none is given.

### Second harmonics

Third-order perturbation theory in r²SCAN gives the electrons' static second-order susceptibility, half of which is the second-harmonic tensor. In pm/V, with the harmonic's polarisation as rows and the pump's pairs xx, yy, zz, yz, xz and xy as columns, it returned the susceptibility:

```
-0.0004  -0.0003  -0.0011   0.0000   0.2643   0.0000
 0.0000   0.0000   0.0000   0.7668   0.0000  -0.0003
 0.2643   0.7668   2.9062   0.0000  -0.0011   0.0000
```

Halved and averaged over the symmetry, that is:

```
 0.000   0.000  -0.001   0.000   0.132   0.000
 0.000   0.000   0.000   0.383   0.000   0.000
 0.132   0.383   1.453   0.000  -0.001   0.000
```

The largest static second-harmonic coefficient is d₃₃ = 1.45 ± 0.17 pm/V, and the root mean square for a powder is 0.742. That error bar is the program's own bound. These are the limits at long wavelength. The indices' dispersion, which decides whether the phases can be matched, isn't included.

The error bars are numerical, and rounded up. They leave out the functional's own error, which is usually the larger, and all effects of temperature.

```
Our DFT code, r²SCAN+rVV10, the stress and forces of a strained cell: 12 atoms (Pma2 at rest), 7×4×3 k-points, 500 eV, 56 s (median of 3 runs) on 16 CPU threads (Intel(R) Xeon(R) Processor)
Our DFT code, r²SCAN+rVV10, the stress and forces of a strained cell: 12 atoms (Pma2 at rest), 7×4×3 k-points, 500 eV, 60 s (median of 9 runs) on 16 CPU threads (Intel(R) Xeon(R) Processor @ 2.30GHz)
```

### Limits

All values are at 0 K, for a single domain.

## Infrared spectrum and reflectivity: polymorph S107 of CsRbAgBrF2

The state of this polymorph that was run is S130.

### The lines

A vibration absorbs infrared light if it moves charge. Its dipole p is the sum over the atoms of the Born charge times the mass-weighted eigenvector over the root of the mass. The modes are from r²SCAN+rVV10 and the Born charges from r²SCAN, both in our DFT code. A line's strength, averaged over directions, is 974.88 |p|² in km/mol of cells, with p in e/√amu. For the strongest, at 228 cm⁻¹ (A1), that is 974.88 × 0.33392 = 325.5 km/mol, or 162.8 for each of the cell's 2 formula units.

| cm⁻¹ | µm | Symmetry | Strength (km/mol per formula unit) | Share of all (%) | Share along x, y, z (%) | Kinetic energy and motion |
| --- | --- | --- | --- | --- | --- | --- |
| 18.7 | 533.5 | B2 (∥ b) | 0.176 | 0.0 | 100 0 0 | Cs 54%, Ag 22% |
| 20.8 | 480.0 | B1 (∥ a) | 0.479 | 0.1 | 0 100 0 | Cs 53%, Ag 26% |
| 31.6 | 316.8 | B1 (∥ a) | 6.18 | 0.9 | 0 100 0 | Ag 63%, Br 26%; stretches Ag–Br |
| 33.8 | 295.4 | B1 (∥ a) | 0.831 | 0.1 | 0 100 0 | Rb 51%, Ag 36% |
| 34.0 | 294.4 | B2 (∥ b) | 0.194 | 0.0 | 100 0 0 | Rb 59%, Ag 18% |
| 44.6 | 224.5 | A1 (∥ c) | 1.48 | 0.2 | 0 0 100 | Br 67%, Ag 16%; stretches Ag–Br |
| 46.7 | 214.2 | B2 (∥ b) | 11.7 | 1.6 | 100 0 0 | Ag 61%, Br 19%; stretches Ag–Br |
| 52.6 | 190.3 | B2 (∥ b) | 0.358 | 0.0 | 100 0 0 | Br 56%, Rb 23% |
| 53.4 | 187.3 | B1 (∥ a) | 0.0001 | 0.0 | 0 100 0 | Cs 100% |
| 62.3 | 160.6 | A1 (∥ c) | 10.0 | 1.4 | 0 0 100 | Cs 43%, Br 40% |
| 75.5 | 132.5 | A1 (∥ c) | 0.0005 | 0.0 | 0 0 100 | Rb 100% |
| 75.7 | 132.1 | B2 (∥ b) | 11.3 | 1.6 | 100 0 0 | Br 41%, Rb 30%; stretches Ag–Br |
| 94.4 | 105.9 | A1 (∥ c) | 7.59 | 1.1 | 0 0 100 | Br 54%, Ag 35% |
| 103.0 | 97.1 | A1 (∥ c) | 1.22 | 0.2 | 0 0 100 | Rb 65%, Br 20% |
| 108.6 | 92.1 | B2 (∥ b) | 0.260 | 0.0 | 100 0 0 | Cs 78%, Rb 19% |
| 125.3 | 79.8 | B1 (∥ a) | 51.4 | 7.2 | 0 100 0 | Ag 49%, Br 48%; stretches Ag–Br |
| 134.6 | 74.3 | B2 (∥ b) | 27.9 | 3.9 | 100 0 0 | Ag 53%, Br 44%; stretches Ag–Br |
| 157.3 | 63.6 | B1 (∥ a) | 116 | 16.2 | 0 100 0 | F 87% |
| 158.5 | 63.1 | B2 (∥ b) | 117 | 16.3 | 100 0 0 | F 87% |
| 161.8 | 61.8 | A1 (∥ c) | 0.0024 | 0.0 | 0 0 100 | F 100% |
| 179.2 | 55.8 | B1 (∥ a) | 0.843 | 0.1 | 0 100 0 | F 99%; turns AgF groups |
| 181.9 | 55.0 | B1 (∥ a) | 62.3 | 8.7 | 0 100 0 | F 82%, Rb 16%; turns AgF groups |
| 182.3 | 54.9 | B2 (∥ b) | 65.5 | 9.1 | 100 0 0 | F 83%, Rb 16%; turns AgF groups |
| 198.6 | 50.4 | B2 (∥ b) | 0.0040 | 0.0 | 100 0 0 | F 87% |
| 228.4 | 43.8 | A1 (∥ c) | 163 | 22.7 | 0 0 100 | F 89% |
| 233.4 | 42.8 | B2 (∥ b) | 0.0050 | 0.0 | 100 0 0 | F 98%; turns AgF groups |
| 292.1 | 34.2 | A1 (∥ c) | 62.4 | 8.7 | 0 0 100 | F 90%; stretches Ag–F |

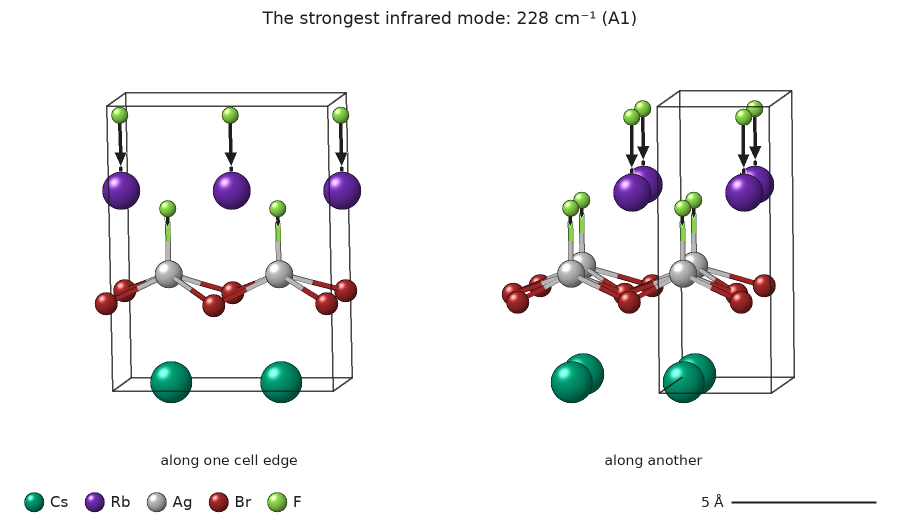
The strongest infrared mode of polymorph S107 of CsRbAgBrF2, at 228 cm⁻¹ (A1). Its kinetic energy and motion: F 89%. The arrows give the atoms' displacements, much enlarged and seen along two edges of the cell. Those under 15% of the largest are left out.

### The spectrum

A line's oscillator tensor is S(αβ) = 4π(e²/4πε₀) p(α) p(β)/V, with e²/4πε₀ = 14.400 eV Å and V = 301.32 Å³, times 521.47² to put it in cm⁻². With ε∞, from the permittivity's run, in the last row:

| cm⁻¹ | S xx | yy | zz | yz | xz | xy |
| --- | --- | --- | --- | --- | --- | --- |
| 18.7 | 59 | 0 | 0 | 0 | 0 | 0 |
| 20.8 | 0 | 160 | 0 | 0 | 0 | 0 |
| 31.6 | 0 | 2071 | 0 | 0 | 0 | 0 |
| 33.8 | 0 | 278 | 0 | 0 | 0 | 0 |
| 34.0 | 65 | 0 | 0 | 0 | 0 | 0 |
| 44.6 | 0 | 0 | 496 | 0 | 0 | 0 |
| 46.7 | 3920 | 0 | 0 | 0 | 2 | 0 |
| 52.6 | 120 | 0 | 0 | 0 | 0 | 0 |
| 53.4 | 0 | 0 | 0 | 0 | 0 | 0 |
| 62.3 | 0 | 0 | 3354 | 0 | -2 | 0 |
| 75.5 | 0 | 0 | 0 | 0 | 0 | 0 |
| 75.7 | 3786 | 0 | 0 | 0 | 2 | 0 |
| 94.4 | 0 | 0 | 2542 | 0 | -1 | 0 |
| 103.0 | 0 | 0 | 410 | 0 | 0 | 0 |
| 108.6 | 87 | 0 | 0 | 0 | 0 | 0 |
| 125.3 | 0 | 17235 | 0 | 0 | 0 | 0 |
| 134.6 | 9336 | 0 | 0 | 0 | 4 | 0 |
| 157.3 | 0 | 38917 | 0 | 0 | 0 | 0 |
| 158.5 | 39110 | 0 | 0 | 0 | 18 | 0 |
| 161.8 | 0 | 0 | 1 | 0 | 0 | 0 |
| 179.2 | 0 | 282 | 0 | 0 | 0 | 0 |
| 181.9 | 0 | 20867 | 0 | 0 | 0 | 0 |
| 182.3 | 21952 | 0 | 0 | 0 | 10 | 0 |
| 198.6 | 1 | 0 | 0 | 0 | 0 | 0 |
| 228.4 | 0 | 0 | 54532 | 0 | -25 | 0 |
| 233.4 | 2 | 0 | 0 | 0 | 0 | 0 |
| 292.1 | 0 | 0 | 20917 | 0 | -10 | 0 |
| ε∞ | 3.099 | 3.153 | 2.509 | 0.000 | 0.000 | 0.000 |

Each line is a damped oscillator, which adds S/(ω₀² − ω² − iγω) to ε∞. A harmonic calculation gives no γ, so for drawing and tabulating the curves it is set to 3 cm⁻¹ plus 2% of ω₀, which is a setting and not a result. The peaks' heights rest on that, and their areas don't. With the complex index N = √ε, the reflectivity at normal incidence is |(N − 1)/(N + 1)|² and the absorption coefficient is 4πω Im N, with ω in cm⁻¹. Where a line is strong enough for its longitudinal frequency to lie well above it compared with the damping, the real part of the permittivity along its polarisation is negative over much of the range between the two, so light of that polarisation is strongly reflected there (a reststrahlen band), with a peak reflectivity that depends on the assumed damping.

| cm⁻¹ | ε xx (real, imaginary) | ε yy (real, imaginary) | ε zz (real, imaginary) | Reflectivity along x, y, z (%) | Mean absorption (cm⁻¹) |
| --- | --- | --- | --- | --- | --- |
| 4 | 8.59, 0.03 | 9.21, 0.05 | 5.25, 0.01 | 24.1 25.4 15.4 | 0.241 |
| 8 | 8.68, 0.06 | 9.38, 0.12 | 5.26, 0.01 | 24.3 25.8 15.4 | 1.07 |
| 12 | 8.84, 0.12 | 9.73, 0.22 | 5.30, 0.02 | 24.7 26.5 15.5 | 3.04 |
| 16 | 9.18, 0.36 | 10.42, 0.51 | 5.35, 0.03 | 25.4 27.8 15.7 | 9.70 |
| 20 | 8.51, 0.71 | 11.26, 2.35 | 5.42, 0.05 | 24.1 29.9 15.9 | 40.2 |
| 24 | 9.01, 0.28 | 10.91, 1.57 | 5.52, 0.06 | 25.0 29.0 16.2 | 29.8 |
| 28 | 9.58, 0.34 | 14.81, 4.15 | 5.66, 0.09 | 26.2 35.7 16.7 | 71.3 |
| 32 | 10.37, 0.68 | 3.51, 18.08 | 5.87, 0.13 | 27.7 49.1 17.3 | 384 |
| 36 | 10.95, 1.00 | -0.35, 3.51 | 6.19, 0.23 | 28.8 28.5 18.2 | 240 |
| 40 | 13.17, 1.84 | 2.80, 1.02 | 6.80, 0.57 | 32.5 7.8 20.0 | 111 |
| 44 | 17.79, 7.74 | 4.21, 0.49 | 6.73, 2.86 | 40.6 12.1 22.1 | 287 |
| 48 | -2.18, 14.69 | 4.99, 0.31 | 5.23, 0.97 | 51.8 14.6 15.8 | 643 |
| 52 | 1.01, 3.21 | 5.50, 0.22 | 6.45, 0.73 | 19.2 16.2 19.1 | 278 |
| 56 | 3.50, 1.23 | 5.88, 0.18 | 8.06, 1.43 | 10.7 17.3 23.4 | 144 |
| 60 | 5.19, 0.77 | 6.18, 0.16 | 10.68, 6.11 | 15.5 18.2 32.5 | 277 |
| 64 | 6.50, 0.74 | 6.45, 0.15 | -1.77, 7.57 | 19.2 18.9 43.4 | 633 |
| 68 | 7.97, 1.13 | 6.70, 0.15 | 0.48, 1.59 | 23.0 19.6 12.5 | 285 |
| 72 | 10.31, 3.23 | 6.94, 0.16 | 2.09, 0.67 | 29.0 20.2 4.4 | 228 |
| 76 | 4.20, 11.05 | 7.19, 0.17 | 2.98, 0.42 | 38.8 20.9 7.4 | 670 |
| 80 | 1.45, 2.56 | 7.45, 0.19 | 3.63, 0.36 | 14.1 21.5 9.8 | 333 |
| 84 | 3.47, 0.93 | 7.74, 0.21 | 4.26, 0.44 | 10.0 22.2 12.2 | 138 |
| 88 | 4.57, 0.54 | 8.07, 0.24 | 5.11, 0.83 | 13.4 23.0 15.3 | 130 |
| 92 | 5.31, 0.40 | 8.44, 0.29 | 6.23, 2.94 | 15.7 23.8 21.3 | 274 |
| 96 | 5.89, 0.35 | 8.88, 0.35 | 1.17, 4.01 | 17.4 24.8 22.6 | 546 |
| 100 | 6.41, 0.35 | 9.43, 0.44 | 1.92, 1.28 | 18.9 25.9 6.4 | 242 |
| 104 | 6.93, 0.38 | 10.12, 0.58 | 2.06, 1.07 | 20.2 27.3 5.8 | 229 |
| 108 | 7.42, 0.53 | 11.06, 0.81 | 2.46, 0.39 | 21.5 29.0 5.2 | 155 |
| 112 | 7.89, 0.51 | 12.42, 1.26 | 2.86, 0.22 | 22.6 31.3 6.7 | 157 |
| 116 | 8.61, 0.59 | 14.60, 2.31 | 3.13, 0.15 | 24.2 34.6 7.7 | 216 |
| 120 | 9.52, 0.79 | 18.43, 5.76 | 3.33, 0.12 | 26.2 40.1 8.5 | 415 |
| 124 | 10.78, 1.23 | 17.84, 21.29 | 3.49, 0.10 | 28.6 50.2 9.2 | 1270 |
| 128 | 12.76, 2.42 | -3.36, 12.88 | 3.63, 0.10 | 32.2 52.5 9.7 | 1743 |
| 132 | 15.10, 7.35 | 1.15, 4.20 | 3.75, 0.09 | 38.0 23.5 10.2 | 1221 |
| 136 | 5.08, 10.58 | 4.84, 2.44 | 3.87, 0.09 | 37.4 17.3 10.6 | 1359 |
| 140 | 6.22, 3.84 | 7.69, 2.18 | 3.98, 0.09 | 23.0 23.2 11.0 | 674 |
| 144 | 9.70, 2.91 | 10.65, 2.70 | 4.09, 0.09 | 27.7 29.1 11.4 | 540 |
| 148 | 13.49, 3.91 | 14.59, 4.49 | 4.20, 0.09 | 33.9 35.6 11.8 | 701 |
| 152 | 18.99, 8.00 | 20.73, 10.62 | 4.31, 0.10 | 41.7 44.3 12.2 | 1309 |
| 156 | 23.53, 25.09 | 18.23, 34.69 | 4.43, 0.11 | 53.4 57.9 12.7 | 3655 |
| 160 | -11.39, 32.44 | -15.48, 23.20 | 4.56, 0.12 | 67.8 70.6 13.1 | 6345 |
| 164 | -11.53, 10.12 | -10.00, 7.69 | 4.69, 0.13 | 71.1 71.2 13.6 | 4849 |
| 168 | -5.28, 4.80 | -4.45, 4.12 | 4.84, 0.14 | 61.7 59.5 14.1 | 3390 |
| 172 | -0.81, 3.77 | -0.37, 3.57 | 5.00, 0.16 | 32.6 28.8 14.6 | 2140 |
| 176 | 3.32, 5.27 | 3.58, 5.46 | 5.18, 0.18 | 24.7 25.2 15.2 | 1813 |
| 180 | 5.47, 13.35 | 4.52, 14.20 | 5.39, 0.21 | 41.9 43.7 15.9 | 3347 |
| 184 | -9.52, 14.74 | -9.92, 12.83 | 5.63, 0.25 | 64.5 65.8 16.6 | 5661 |
| 188 | -9.15, 4.98 | -8.57, 4.37 | 5.92, 0.29 | 75.5 76.0 17.4 | 4886 |
| 192 | -6.30, 2.25 | -5.92, 2.04 | 6.25, 0.36 | 79.4 79.6 18.4 | 4092 |
| 196 | -4.48, 1.29 | -4.23, 1.20 | 6.67, 0.45 | 80.7 80.7 19.6 | 3532 |
| 200 | -3.28, 0.86 | -3.10, 0.80 | 7.19, 0.57 | 80.7 80.6 21.0 | 3105 |
| 204 | -2.42, 0.62 | -2.28, 0.58 | 7.86, 0.77 | 79.8 79.5 22.6 | 2756 |
| 208 | -1.77, 0.47 | -1.66, 0.45 | 8.78, 1.08 | 78.0 77.5 24.8 | 2459 |
| 212 | -1.25, 0.37 | -1.17, 0.36 | 10.07, 1.64 | 75.1 74.4 27.5 | 2204 |
| 216 | -0.84, 0.30 | -0.77, 0.29 | 12.01, 2.75 | 70.7 69.5 31.3 | 2005 |
| 220 | -0.50, 0.25 | -0.43, 0.24 | 15.07, 5.44 | 63.5 61.4 36.7 | 1933 |
| 224 | -0.21, 0.21 | -0.15, 0.21 | 18.85, 13.73 | 50.5 46.3 45.2 | 2296 |
| 228 | 0.04, 0.18 | 0.09, 0.18 | 5.91, 31.37 | 27.2 22.0 58.2 | 3925 |
| 232 | 0.26, 0.16 | 0.31, 0.16 | -12.49, 16.27 | 10.3 8.2 68.6 | 4228 |
| 236 | 0.45, 0.14 | 0.49, 0.14 | -9.18, 6.22 | 4.1 3.2 72.2 | 3347 |
| 240 | 0.61, 0.12 | 0.66, 0.12 | -5.87, 3.06 | 1.6 1.2 72.3 | 2668 |
| 244 | 0.76, 0.11 | 0.80, 0.11 | -3.76, 1.81 | 0.5 0.4 70.1 | 2162 |
| 248 | 0.90, 0.10 | 0.94, 0.10 | -2.34, 1.21 | 0.1 0.1 65.3 | 1747 |
| 252 | 1.02, 0.09 | 1.06, 0.09 | -1.33, 0.88 | 0.1 0.1 56.1 | 1369 |
| 256 | 1.13, 0.08 | 1.17, 0.08 | -0.55, 0.70 | 0.1 0.2 39.3 | 991 |
| 260 | 1.23, 0.07 | 1.27, 0.07 | 0.09, 0.60 | 0.3 0.4 15.4 | 624 |
| 264 | 1.32, 0.07 | 1.36, 0.07 | 0.65, 0.55 | 0.5 0.6 3.3 | 415 |
| 268 | 1.40, 0.06 | 1.44, 0.06 | 1.17, 0.55 | 0.7 0.8 1.6 | 337 |
| 272 | 1.48, 0.06 | 1.52, 0.06 | 1.70, 0.61 | 1.0 1.1 2.9 | 316 |
| 276 | 1.55, 0.05 | 1.59, 0.05 | 2.30, 0.77 | 1.2 1.3 5.4 | 339 |
| 280 | 1.62, 0.05 | 1.66, 0.05 | 3.04, 1.13 | 1.4 1.6 9.0 | 420 |
| 284 | 1.68, 0.05 | 1.72, 0.05 | 4.00, 2.03 | 1.7 1.8 14.2 | 629 |
| 288 | 1.74, 0.04 | 1.77, 0.04 | 4.75, 4.56 | 1.9 2.0 22.9 | 1194 |
| 292 | 1.79, 0.04 | 1.83, 0.04 | 0.88, 8.21 | 2.1 2.2 36.8 | 2386 |
| 296 | 1.84, 0.04 | 1.88, 0.04 | -3.07, 4.57 | 2.3 2.4 49.4 | 2603 |
| 300 | 1.89, 0.04 | 1.93, 0.04 | -2.38, 1.99 | 2.5 2.6 54.7 | 2113 |
| 304 | 1.93, 0.03 | 1.97, 0.03 | -1.49, 1.05 | 2.7 2.8 55.2 | 1669 |
| 308 | 1.97, 0.03 | 2.01, 0.03 | -0.86, 0.65 | 2.8 3.0 52.0 | 1299 |
| 312 | 2.01, 0.03 | 2.05, 0.03 | -0.42, 0.44 | 3.0 3.2 44.6 | 963 |
| 316 | 2.05, 0.03 | 2.09, 0.03 | -0.09, 0.32 | 3.1 3.3 31.1 | 636 |
| 320 | 2.08, 0.03 | 2.12, 0.03 | 0.17, 0.25 | 3.3 3.5 14.8 | 372 |
| 324 | 2.12, 0.02 | 2.16, 0.02 | 0.37, 0.20 | 3.4 3.6 6.1 | 239 |
| 328 | 2.15, 0.02 | 2.19, 0.02 | 0.54, 0.16 | 3.6 3.7 2.6 | 175 |
| 332 | 2.18, 0.02 | 2.22, 0.02 | 0.68, 0.14 | 3.7 3.9 1.1 | 138 |
| 336 | 2.21, 0.02 | 2.25, 0.02 | 0.80, 0.12 | 3.8 4.0 0.4 | 113 |
| 340 | 2.23, 0.02 | 2.27, 0.02 | 0.91, 0.10 | 3.9 4.1 0.1 | 96.5 |
| 344 | 2.26, 0.02 | 2.30, 0.02 | 1.00, 0.09 | 4.0 4.2 0.1 | 83.9 |
| 348 | 2.28, 0.02 | 2.32, 0.02 | 1.08, 0.08 | 4.1 4.3 0.1 | 74.2 |
| 352 | 2.31, 0.02 | 2.35, 0.02 | 1.15, 0.07 | 4.2 4.4 0.2 | 66.6 |
| 356 | 2.33, 0.02 | 2.37, 0.02 | 1.22, 0.07 | 4.3 4.5 0.3 | 60.3 |
| 360 | 2.35, 0.02 | 2.39, 0.02 | 1.28, 0.06 | 4.4 4.6 0.4 | 55.1 |
| 364 | 2.37, 0.02 | 2.41, 0.02 | 1.34, 0.05 | 4.5 4.7 0.5 | 50.7 |
| 368 | 2.39, 0.01 | 2.43, 0.01 | 1.39, 0.05 | 4.6 4.8 0.7 | 46.9 |

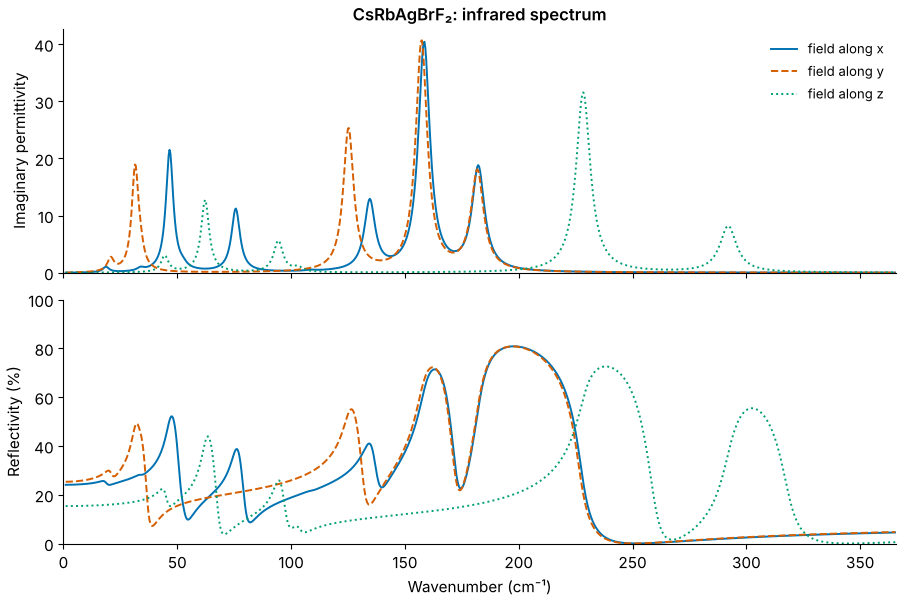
The imaginary permittivity (top) and the reflectivity at normal incidence (bottom) of polymorph S107 of CsRbAgBrF2, for light polarised along each Cartesian axis. Each line has an assumed width of 3 cm⁻¹ plus 2% of its frequency.

Without damping, the widest bands of negative permittivity are 183–227 cm⁻¹ along x; 182–226 cm⁻¹ along y; 229–259 cm⁻¹ along z.

### Error bars

The whole strength is 718 ± 36 km/mol per formula unit. Worked out again, it changes by 35.9 with the Born charges raised by the program's estimate of their error. With the field's response in HSE06 instead it is 725 km/mol per formula unit, which the error bar leaves out.

The error bars are numerical, and rounded up. They leave out the functional's own error, which is usually the larger, and all effects of temperature.

### Limits

Widths are assumed. Overtones, combinations, free carriers and the shifts that a powder's grains cause are left out.

## Phonon polaritons: polymorph S107 of CsRbAgBrF2

The state of this polymorph that was run is S130.

The modes are from r²SCAN+rVV10, and the response to a field from r²SCAN, in our DFT code.

Light and a polar vibration of the same frequency mix into a phonon polariton. Its wave vector is k = 2πν√ε(ν), where ε(ν) is ε∞ plus each mode's S/(ν₀² − ν²). The strengths S follow from the Born charges and the modes, and are printed in the log of the infrared spectrum.

With ε∞ of 3.099, 3.153 and 2.509 along x, y and z, and without damping, these give the following. A dash marks a negative permittivity, at which no wave travels.

| cm⁻¹ | ε xx | ε yy | ε zz | k/2π along x, y, z's fields (cm⁻¹) |
| --- | --- | --- | --- | --- |
| 5.4 | 8.61 | 9.26 | 5.25 | 16 16 12 |
| 10.4 | 8.77 | 9.57 | 5.28 | 31 32 24 |
| 15.4 | 9.21 | 10.35 | 5.34 | 47 50 36 |
| 20.4 | 8.05 | 19.42 | 5.43 | 58 90 48 |
| 25.4 | 9.20 | 12.26 | 5.57 | 77 89 60 |
| 30.4 | 10.10 | 36.31 | 5.78 | 97 183 73 |
| 35.4 | 10.42 | -4.18 | 6.16 | 114 – 88 |
| 40.4 | 14.04 | 2.77 | 7.13 | 151 67 108 |
| 45.4 | 40.31 | 4.47 | -0.37 | 288 96 – |
| 50.4 | -3.06 | 5.29 | 5.93 | – 116 123 |
| 55.4 | 2.80 | 5.81 | 8.06 | 93 134 157 |
| 60.4 | 5.29 | 6.21 | 18.78 | 139 150 262 |
| 65.4 | 7.04 | 6.54 | -4.08 | 173 167 – |
| 70.4 | 9.91 | 6.85 | 1.36 | 222 184 82 |
| 75.4 | 83.83 | 7.16 | 2.84 | 690 202 127 |
| 80.4 | 0.68 | 7.49 | 3.70 | 66 220 155 |
| 85.4 | 3.78 | 7.86 | 4.61 | 166 239 183 |
| 90.4 | 5.00 | 8.29 | 6.74 | 202 260 235 |
| 95.4 | 5.80 | 8.83 | -10.13 | 230 283 – |
| 100.4 | 6.46 | 9.52 | 2.07 | 255 310 144 |
| 105.4 | 7.17 | 10.49 | 1.62 | 282 341 134 |
| 110.4 | 7.52 | 11.97 | 2.67 | 303 382 180 |
| 115.4 | 8.53 | 14.70 | 3.08 | 337 442 202 |
| 120.4 | 9.73 | 22.37 | 3.34 | 376 569 220 |
| 125.4 | 11.71 | -451.95 | 3.53 | 429 – 236 |
| 130.4 | 17.03 | -3.76 | 3.70 | 538 – 251 |
| 135.4 | -33.47 | 3.99 | 3.85 | – 271 266 |
| 140.4 | 5.59 | 8.05 | 3.99 | 332 398 280 |
| 145.4 | 11.20 | 12.43 | 4.13 | 487 513 295 |
| 150.4 | 18.35 | 20.85 | 4.27 | 644 687 311 |
| 155.4 | 44.12 | 68.15 | 4.41 | 1032 1283 327 |
| 160.4 | -59.22 | -35.57 | 4.57 | – – 343 |
| 165.4 | -11.95 | -9.64 | 4.74 | – – 360 |
| 170.4 | -2.80 | -2.06 | 4.94 | – – 379 |
| 175.4 | 4.09 | 4.68 | 5.16 | 355 379 399 |
| 180.4 | 29.43 | 35.29 | 5.43 | 979 1072 420 |
| 185.4 | -20.98 | -18.16 | 5.75 | – – 444 |
| 190.4 | -8.41 | -7.79 | 6.14 | – – 472 |
| 195.4 | -5.02 | -4.72 | 6.64 | – – 504 |
| 200.4 | -3.31 | -3.12 | 7.32 | – – 542 |
| 205.4 | -2.24 | -2.11 | 8.28 | – – 591 |
| 210.4 | -1.49 | -1.39 | 9.76 | – – 657 |
| 215.4 | -0.92 | -0.85 | 12.36 | – – 757 |
| 220.4 | -0.48 | -0.42 | 18.20 | – – 940 |
| 225.4 | -0.13 | -0.07 | 43.65 | – – 1489 |
| 230.4 | 0.17 | 0.21 | -55.07 | 94 107 – |
| 235.4 | 0.41 | 0.46 | -13.62 | 151 159 – |
| 240.4 | 0.62 | 0.67 | -6.52 | 190 196 – |
| 245.4 | 0.81 | 0.85 | -3.54 | 220 226 – |
| 250.4 | 0.97 | 1.01 | -1.85 | 246 251 – |
| 255.4 | 1.11 | 1.15 | -0.73 | 269 274 – |
| 260.4 | 1.23 | 1.27 | 0.11 | 289 294 88 |
| 265.4 | 1.35 | 1.38 | 0.83 | 308 312 242 |
| 270.4 | 1.45 | 1.49 | 1.52 | 325 330 334 |
| 275.4 | 1.54 | 1.58 | 2.32 | 342 346 420 |
| 280.4 | 1.62 | 1.66 | 3.49 | 357 361 524 |
| 285.4 | 1.70 | 1.74 | 6.00 | 372 376 699 |
| 290.4 | 1.77 | 1.81 | 22.46 | 386 390 1376 |
| 295.4 | 1.83 | 1.87 | -9.76 | 400 404 – |
| 300.4 | 1.89 | 1.93 | -3.23 | 413 417 – |
| 305.4 | 1.95 | 1.98 | -1.52 | 426 430 – |
| 310.4 | 2.00 | 2.04 | -0.69 | 439 443 – |
| 315.4 | 2.04 | 2.08 | -0.19 | 451 455 – |
| 320.4 | 2.09 | 2.13 | 0.15 | 463 467 126 |
| 325.4 | 2.13 | 2.17 | 0.41 | 475 479 208 |
| 330.4 | 2.17 | 2.21 | 0.61 | 486 491 258 |
| 335.4 | 2.20 | 2.24 | 0.77 | 498 502 295 |
| 340.4 | 2.24 | 2.28 | 0.91 | 509 514 324 |
| 345.4 | 2.27 | 2.31 | 1.02 | 520 525 349 |
| 350.4 | 2.30 | 2.34 | 1.12 | 531 536 371 |
| 355.4 | 2.32 | 2.37 | 1.21 | 542 547 390 |
| 360.4 | 2.35 | 2.39 | 1.28 | 553 558 408 |
| 365.4 | 2.38 | 2.42 | 1.35 | 563 568 425 |
| 370.4 | 2.40 | 2.44 | 1.41 | 574 579 440 |
| 375.4 | 2.42 | 2.47 | 1.47 | 584 590 455 |
| 380.4 | 2.44 | 2.49 | 1.52 | 595 600 469 |
| 385.4 | 2.46 | 2.51 | 1.56 | 605 610 482 |
| 390.4 | 2.48 | 2.53 | 1.61 | 615 621 495 |
| 395.4 | 2.50 | 2.55 | 1.65 | 625 631 507 |

Where some of the whole tensor's principal values are negative and others positive the crystal is hyperbolic, and guides light on cones. These are the ranges over which the number of negative values stays the same, leaving out those narrower than 3 cm⁻¹:

| From (cm⁻¹) | To (cm⁻¹) | Signs |
| --- | --- | --- |
| 34 | 37 | one principal value negative |
| 47 | 51 | one principal value negative |
| 62 | 68 | one principal value negative |
| 76 | 80 | one principal value negative |
| 94 | 98 | one principal value negative |
| 125 | 132 | one principal value negative |
| 135 | 138 | one principal value negative |
| 158 | 172 | two negative |
| 182 | 227 | two negative |
| 228 | 260 | one principal value negative |
| 292 | 318 | one principal value negative |

A flat face binds a surface polariton near where ε rises through −1, and a small sphere resonates where it rises through −2. Taking each axis as if it were isotropic, and leaving out crossings that lie within 1 cm⁻¹ of a mode with strength along that axis:

| Axis | ε = −1 (cm⁻¹) | ε = −2 (cm⁻¹) |
| --- | --- | --- |
| x | 51, 79, 138, 172, 215 | 51, 79, 137, 171, 207 |
| y | 37, 132, 171, 214 | 36, 131, 170, 206 |
| z | 67, 97, 254, 308 | 66, 97, 250, 304 |

With a break of under 0.5 cm⁻¹ taken as none, the widest band in which ε is under −1 is 182.3–214.6 cm⁻¹ along x, 181.9–213.9 cm⁻¹ along y and 228.4–254.0 cm⁻¹ along z. Such a band can end within 1 cm⁻¹ of a mode, and so at a crossing that the table leaves out.

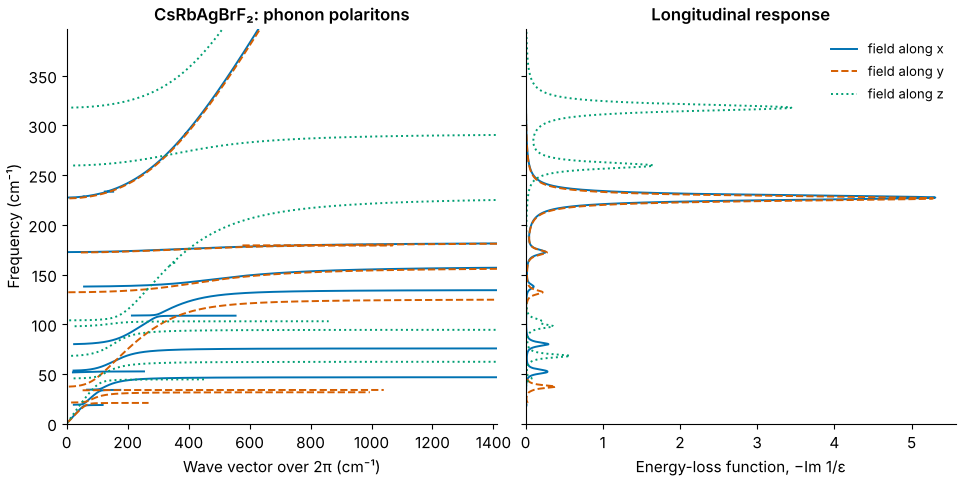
Left: the dispersion of light in polymorph S107 of CsRbAgBrF2, without damping, for a field along each Cartesian axis. No wave travels where a curve is missing. Right: the energy-loss function with the assumed widths, which peaks at the longitudinal frequencies.

The widest ranges over which it is hyperbolic without a break, on a grid with steps of 0.07 cm⁻¹, are 182–227, 228–260 and 292–318 cm⁻¹.

## Raman spectrum: polymorph S107 of CsRbAgBrF2

The state of this polymorph that was run is S130.

### The Raman tensors

A vibration scatters light if it changes the polarisability. The modes are from r²SCAN+rVV10. Third-order perturbation theory in r²SCAN, in our DFT code, gives how a shift of each atom changes the cell's polarisability. It bounds its own error by the change between its k-meshes and by a sum rule.

It returned these slopes of the polarisability in Å², for a shift of each atom along each axis, and 0.623 Å² as the bound on any one's error. They were then made to sum to zero over the atoms, and averaged over the symmetry.

| Atom | Shift | xx | yy | zz | yz | xz | xy |
| --- | --- | --- | --- | --- | --- | --- | --- |
| F1 | x | 0.0429 | 0.0109 | -0.0175 | 0.0000 | 0.7719 | 0.0000 |
| F1 | y | 0.0000 | 0.0000 | 0.0000 | 0.7553 | 0.0000 | -0.0474 |
| F1 | z | 0.3600 | 0.3193 | -1.5558 | 0.0000 | -0.0503 | 0.0000 |
| F2 | x | -0.0007 | -0.0003 | -0.0001 | 0.0324 | 0.5289 | 0.0001 |
| F2 | y | 0.0000 | 0.0000 | 0.0000 | 0.5341 | 0.0453 | -0.0002 |
| F2 | z | 0.5578 | 0.5582 | 1.3349 | -0.0001 | -0.0001 | -0.2018 |
| F3 | x | -0.0447 | -0.0112 | 0.0203 | 0.0000 | 0.7718 | 0.0000 |
| F3 | y | 0.0000 | 0.0000 | 0.0000 | 0.7554 | 0.0000 | 0.0467 |
| F3 | z | 0.3598 | 0.3193 | -1.5557 | 0.0000 | 0.0527 | 0.0000 |
| F4 | x | -0.0007 | -0.0003 | -0.0001 | -0.0324 | 0.5289 | -0.0001 |
| F4 | y | 0.0000 | 0.0000 | 0.0000 | 0.5341 | -0.0453 | -0.0002 |
| F4 | z | 0.5578 | 0.5582 | 1.3349 | 0.0001 | -0.0001 | 0.2018 |
| Br1 | x | 5.6100 | 1.5723 | -0.0480 | 0.0000 | -0.0558 | 0.0000 |
| Br1 | y | 0.0000 | 0.0000 | 0.0000 | -0.2210 | 0.0000 | 2.1406 |
| Br1 | z | 1.9898 | 2.2448 | -2.2468 | 0.0000 | 0.3648 | 0.0000 |
| Br2 | x | -5.6117 | -1.5744 | 0.0499 | 0.0000 | -0.0606 | 0.0000 |
| Br2 | y | 0.0000 | 0.0000 | 0.0000 | -0.2230 | 0.0000 | -2.1404 |
| Br2 | z | 1.9853 | 2.2434 | -2.2474 | 0.0000 | -0.3610 | 0.0000 |
| Rb1 | x | 0.1115 | 0.0303 | -0.0041 | 0.0000 | -0.3594 | 0.0000 |
| Rb1 | y | 0.0000 | 0.0000 | 0.0000 | -0.3361 | 0.0000 | 0.1219 |
| Rb1 | z | -0.1988 | -0.1212 | 1.6032 | 0.0000 | 0.0018 | 0.0000 |
| Rb2 | x | -0.1107 | -0.0302 | 0.0020 | 0.0000 | -0.3595 | 0.0000 |
| Rb2 | y | 0.0000 | 0.0000 | 0.0000 | -0.3362 | 0.0000 | -0.1215 |
| Rb2 | z | -0.1989 | -0.1213 | 1.6032 | 0.0000 | -0.0037 | 0.0000 |
| Ag1 | x | 0.0015 | 0.0012 | -0.0007 | 0.3594 | -0.4541 | -0.0007 |
| Ag1 | y | -0.0003 | 0.0000 | 0.0003 | -0.3621 | 0.2917 | 0.0002 |
| Ag1 | z | -2.3483 | -2.6605 | 0.5279 | 0.0007 | -0.0015 | 1.1161 |
| Ag2 | x | 0.0015 | 0.0012 | -0.0007 | -0.3594 | -0.4541 | 0.0007 |
| Ag2 | y | 0.0003 | 0.0000 | -0.0003 | -0.3621 | -0.2917 | 0.0002 |
| Ag2 | z | -2.3483 | -2.6605 | 0.5279 | -0.0007 | -0.0015 | -1.1161 |
| Cs1 | x | 0.0006 | 0.0002 | -0.0005 | 0.1170 | -0.4290 | 0.0000 |
| Cs1 | y | 0.0000 | 0.0000 | 0.0000 | -0.3692 | -0.0098 | 0.0002 |
| Cs1 | z | -0.3581 | -0.3399 | 0.3369 | 0.0000 | -0.0005 | -0.0351 |
| Cs2 | x | 0.0006 | 0.0002 | -0.0005 | -0.1170 | -0.4290 | 0.0000 |
| Cs2 | y | 0.0000 | 0.0000 | 0.0000 | -0.3692 | 0.0098 | 0.0002 |
| Cs2 | z | -0.3581 | -0.3399 | 0.3369 | 0.0000 | -0.0005 | 0.0351 |

Summing over the atoms with a mode's eigenvector, over the roots of the masses, gives its Raman tensor, in Å²/√amu. A degenerate mode has one for each partner.

| cm⁻¹ | Symmetry | xx | yy | zz | yz | xz | xy |
| --- | --- | --- | --- | --- | --- | --- | --- |
| 18.7 | B2 | 0.000 | 0.000 | 0.000 | 0.000 | 0.068 | 0.000 |
| 20.8 | B1 | 0.000 | 0.000 | 0.000 | -0.070 | 0.000 | 0.000 |
| 31.6 | B1 | 0.000 | 0.000 | 0.000 | 0.008 | 0.000 | 0.000 |
| 33.8 | B1 | 0.000 | 0.000 | 0.000 | -0.054 | 0.000 | 0.000 |
| 34.0 | B2 | 0.000 | 0.000 | 0.000 | 0.000 | 0.037 | 0.000 |
| 41.1 | A2 | 0.000 | 0.000 | 0.000 | 0.000 | 0.000 | 0.005 |
| 44.6 | A1 | 0.832 | 0.327 | -0.129 | 0.000 | 0.000 | 0.000 |
| 46.7 | B2 | 0.000 | 0.000 | 0.000 | 0.000 | -0.046 | 0.000 |
| 50.3 | A2 | 0.000 | 0.000 | 0.000 | 0.000 | 0.000 | 0.040 |
| 52.6 | B2 | 0.000 | 0.000 | 0.000 | 0.000 | -0.024 | 0.000 |
| 53.4 | B1 | 0.000 | 0.000 | 0.000 | 0.019 | 0.000 | 0.000 |
| 62.3 | A1 | -0.496 | -0.185 | 0.054 | 0.000 | 0.000 | 0.000 |
| 75.5 | A1 | 0.011 | 0.015 | -0.018 | 0.000 | 0.000 | 0.000 |
| 75.7 | B2 | 0.000 | 0.000 | 0.000 | 0.000 | 0.038 | 0.000 |
| 94.4 | A1 | -0.142 | -0.378 | 0.346 | 0.000 | 0.000 | 0.000 |
| 103.0 | A1 | 0.005 | -0.065 | 0.254 | 0.000 | 0.000 | 0.000 |
| 108.6 | B2 | 0.000 | 0.000 | 0.000 | 0.000 | -0.007 | 0.000 |
| 114.6 | A2 | 0.000 | 0.000 | 0.000 | 0.000 | 0.000 | 0.094 |
| 125.3 | B1 | 0.000 | 0.000 | 0.000 | -0.002 | 0.000 | 0.000 |
| 134.6 | B2 | 0.000 | 0.000 | 0.000 | 0.000 | -0.006 | 0.000 |
| 140.5 | A2 | 0.000 | 0.000 | 0.000 | 0.000 | 0.000 | 0.353 |
| 157.3 | B1 | 0.000 | 0.000 | 0.000 | 0.251 | 0.000 | 0.000 |
| 158.5 | B2 | 0.000 | 0.000 | 0.000 | 0.000 | 0.259 | 0.000 |
| 161.8 | A1 | 0.006 | 0.000 | -0.007 | 0.000 | 0.000 | 0.000 |
| 179.2 | B1 | 0.000 | 0.000 | 0.000 | 0.000 | 0.000 | 0.000 |
| 181.9 | B1 | 0.000 | 0.000 | 0.000 | 0.173 | 0.000 | 0.000 |
| 182.3 | B2 | 0.000 | 0.000 | 0.000 | 0.000 | -0.172 | 0.000 |
| 198.6 | B2 | 0.000 | 0.000 | 0.000 | 0.000 | 0.020 | 0.000 |
| 223.0 | A2 | 0.000 | 0.000 | 0.000 | 0.000 | 0.000 | -0.011 |
| 228.4 | A1 | -0.159 | -0.131 | 0.427 | 0.000 | 0.000 | 0.000 |
| 233.4 | B2 | 0.000 | 0.000 | 0.000 | 0.000 | -0.005 | 0.000 |
| 262.7 | A2 | 0.000 | 0.000 | 0.000 | 0.000 | 0.000 | -0.087 |
| 292.1 | A1 | 0.236 | 0.243 | 0.500 | 0.000 | 0.000 | 0.000 |

### The lines of a powder

A powder sees only a tensor's mean a and its anisotropy γ, summed in squares over any partners. The activity, here for each primitive cell, is 45a² + 7γ², and the depolarisation ratio is 3γ²/(45a² + 4γ²), which is 0.75 unless the mode keeps the whole symmetry. For the strongest line, at 45 cm⁻¹ (A1), a² = 0.1179 and γ² = 0.6928 Å⁴/amu, so 45a² + 7γ² = 10.15. A line's area is the activity times (ν₀ − ν)⁴ (n + 1)/ν, where ν₀ is the laser's 18,797 cm⁻¹ and n is the mode's occupation, here 4.198 at 300 K. These modes include polar ones. Light that is sent straight back makes a wave along its own path, whose field mixes those modes and moves some of their scattering to other frequencies. So the waves were found for 300 directions, and each one's scattering was shared among the modes that it is made of, with a weight of 1/(1 + (Δ/15 cm⁻¹)⁴) for its distance Δ from each. That usually lowers a polar line's activity, and mixing can raise it. The depolarisation ratios are those of the plain tensors. For this line the activity that is seen becomes 9.88. As the share of the light that is sent straight back, this line's is 276 × 10⁻⁹ per cm and steradian.

| cm⁻¹ | Symmetry | a² | γ² | Activity (Å⁴/amu) | Activity seen | Depolarisation | Area (strongest = 100) | Kinetic energy and motion |
| --- | --- | --- | --- | --- | --- | --- | --- | --- |
| 18.7 | B2 | 0 | 0.0141 | 0.0985 | 0.0978 | 0.75 | 5.3 | Cs 54%, Ag 22% |
| 20.8 | B1 | 0 | 0.0148 | 0.103 | 0.0974 | 0.75 | 4.3 | Cs 53%, Ag 26% |
| 31.6 | B1 | 0 | 0.0002 | 0.0013 | 0.0297 | 0.75 | 0.6 | Ag 63%, Br 26%; stretches Ag–Br |
| 33.8 | B1 | 0 | 0.0089 | 0.0621 | 0.0548 | 0.75 | 0.9 | Rb 51%, Ag 36% |
| 34.0 | B2 | 0 | 0.0041 | 0.0290 | 0.0378 | 0.75 | 0.6 | Rb 59%, Ag 18% |
| 41.1 | A2 | 0 | 0.0001 | 0.0005 | 0.0005 | 0.75 | 0.0 | Cs 84% |
| 44.6 | A1 | 0.118 | 0.693 | 10.2 | 9.88 | 0.26 | 100.0 | Br 67%, Ag 16%; stretches Ag–Br |
| 46.7 | B2 | 0 | 0.0063 | 0.0438 | 0.856 | 0.75 | 7.9 | Ag 61%, Br 19%; stretches Ag–Br |
| 50.3 | A2 | 0 | 0.0048 | 0.0336 | 0.0336 | 0.75 | 0.3 | Ag 72%; shifts AgF groups |
| 52.6 | B2 | 0 | 0.0017 | 0.0119 | 0.0398 | 0.75 | 0.3 | Br 56%, Rb 23% |
| 53.4 | B1 | 0 | 0.0010 | 0.0073 | 0.0073 | 0.75 | 0.1 | Cs 100% |
| 62.3 | A1 | 0.0437 | 0.228 | 3.56 | 2.77 | 0.24 | 14.9 | Cs 43%, Br 40% |
| 75.5 | A1 | 0 | 0.0010 | 0.0072 | 0.0072 | 0.70 | 0.0 | Rb 100% |
| 75.7 | B2 | 0 | 0.0044 | 0.0311 | 0.0456 | 0.75 | 0.2 | Br 41%, Rb 30%; stretches Ag–Br |
| 94.4 | A1 | 0.0034 | 0.409 | 3.02 | 2.87 | 0.69 | 7.2 | Br 54%, Ag 35% |
| 103.0 | A1 | 0.0042 | 0.0841 | 0.777 | 0.822 | 0.48 | 1.8 | Rb 65%, Br 20% |
| 108.6 | B2 | 0 | 0.0001 | 0.0010 | 0.0014 | 0.75 | 0.0 | Cs 78%, Rb 19% |
| 114.6 | A2 | 0 | 0.0266 | 0.186 | 0.186 | 0.75 | 0.3 | Rb 90% |
| 125.3 | B1 | 0 | 0 | 0.0001 | 0.0248 | 0.75 | 0.0 | Ag 49%, Br 48%; stretches Ag–Br |
| 134.6 | B2 | 0 | 0.0001 | 0.0007 | 0.0372 | 0.75 | 0.0 | Ag 53%, Br 44%; stretches Ag–Br |
| 140.5 | A2 | 0 | 0.373 | 2.61 | 2.61 | 0.75 | 3.2 | Br 86%; stretches Ag–Br |
| 157.3 | B1 | 0 | 0.189 | 1.32 | 1.06 | 0.75 | 1.1 | F 87% |
| 158.5 | B2 | 0 | 0.201 | 1.41 | 1.05 | 0.75 | 1.1 | F 87% |
| 161.8 | A1 | 0 | 0.0001 | 0.0008 | 0.0036 | 0.73 | 0.0 | F 100% |
| 179.2 | B1 | 0 | 0 | 0 | 0.0023 | 0.75 | 0.0 | F 99%; turns AgF groups |
| 181.9 | B1 | 0 | 0.0898 | 0.629 | 0.579 | 0.75 | 0.5 | F 82%, Rb 16%; turns AgF groups |
| 182.3 | B2 | 0 | 0.0888 | 0.622 | 0.583 | 0.75 | 0.5 | F 83%, Rb 16%; turns AgF groups |
| 198.6 | B2 | 0 | 0.0012 | 0.0083 | 0.0118 | 0.75 | 0.0 | F 87% |
| 223.0 | A2 | 0 | 0.0003 | 0.0024 | 0.0024 | 0.75 | 0.0 | F 97% |
| 228.4 | A1 | 0.0021 | 0.327 | 2.38 | 1.27 | 0.70 | 0.7 | F 89% |
| 233.4 | B2 | 0 | 0.0001 | 0.0004 | 0.0283 | 0.75 | 0.0 | F 98%; turns AgF groups |
| 262.7 | A2 | 0 | 0.0228 | 0.160 | 0.160 | 0.75 | 0.1 | F 91%; stretches Ag–F |
| 292.1 | A1 | 0.106 | 0.0678 | 5.27 | 3.78 | 0.04 | 1.4 | F 90%; stretches Ag–F |

The Raman tensors are static ones, which hold for a laser well below the crystal's electronic transitions. On its k-mesh, r²SCAN+rVV10 gives 2.44 eV for both the gap and the smallest direct gap. The r²SCAN run for the field gives a gap of 2.48 eV on its own mesh. HSE06 gives 3.27 eV, on the mesh of its run in a field. The laser's 2.33 eV is 0.11 eV below the smallest calculated gap, where the approach to resonance can already strengthen some lines more than others.

These gaps are only a guide to where absorption starts, since semilocal functionals tend to make gaps too small, a k-mesh can miss the band edges, and excitons are left out. The modes' frequencies and symmetries don't depend on the laser, but the strengths are those of scattering far from resonance, and a spectrum measured with this laser may have different ones.

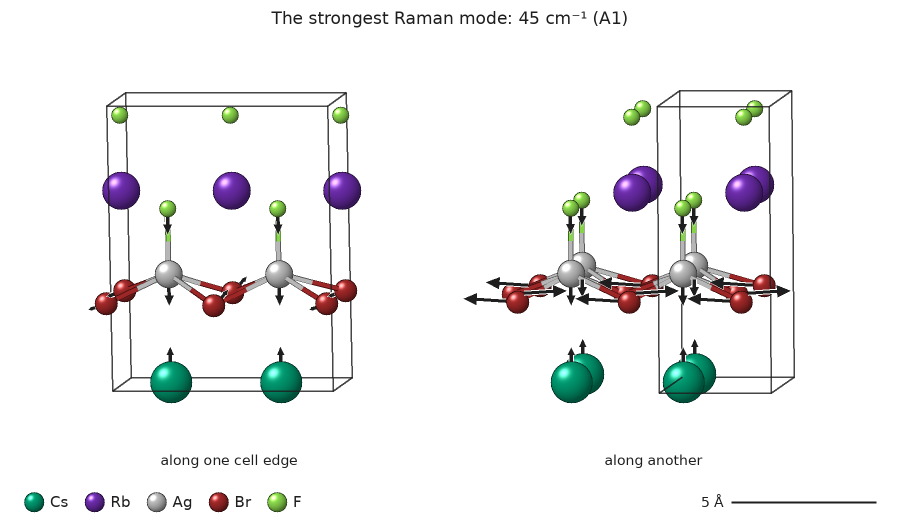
The strongest Raman mode of polymorph S107 of CsRbAgBrF2, at 45 cm⁻¹ (A1). Its kinetic energy and motion: Br 67%, Ag 16%; stretches Ag–Br. The arrows give the atoms' displacements, much enlarged and seen along two edges of the cell. Those under 15% of the largest are left out.

With each line a Lorentzian of 6 cm⁻¹, an assumed width, the spectrum's peaks are as follows, in % of the tallest.

| cm⁻¹ | Height |
| --- | --- |
| 20 | 9.7 |
| 45 | 100.0 |
| 62 | 17.2 |
| 94 | 7.5 |
| 102 | 2.8 |
| 114 | 0.9 |
| 126 | 0.5 |
| 140 | 3.3 |
| 158 | 2.2 |
| 182 | 1.0 |
| 228 | 0.7 |
| 263 | 0.1 |
| 292 | 1.4 |

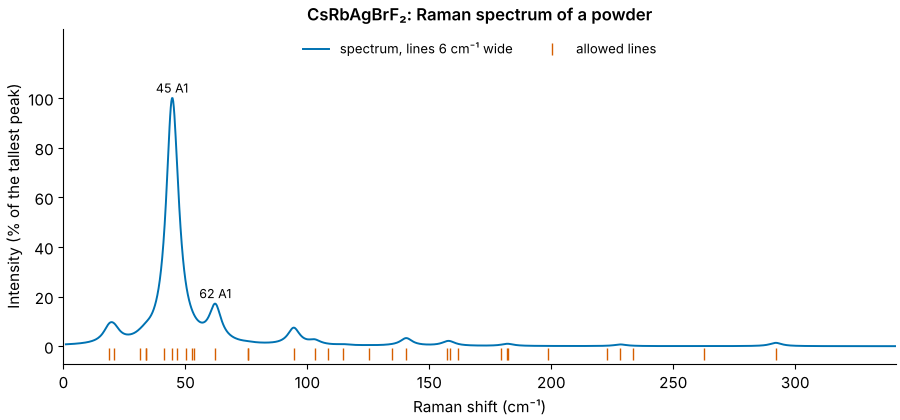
The Stokes Raman spectrum of a powder of polymorph S107 of CsRbAgBrF2, for a laser at 532 nm and 300 K, with resonance left out, with an assumed width of 6 cm⁻¹. The ticks mark every real line that symmetry allows.

### Error bars

The program's bound of 0.623 Å² is 11% of the largest slope, 5.61 Å². An area goes as a slope's square, so the strongest lines' areas are within about 23%, and weak lines' less well.

The error bars are numerical, and rounded up. They leave out the functional's own error, which is usually the larger, and all effects of temperature.

```
Our DFT code, r²SCAN, the Raman tensors by third-order perturbation theory: 12 atoms (Pma2 at rest), 6×3×3 k-points, 500 eV, 16.2 min on 16 CPU threads (Intel(R) Xeon(R) Processor @ 2.30GHz)
```

### Limits

The polarisability is the static one. Widths are assumed, and overtones and longitudinal lines are left out.

## Raman spectra of a single crystal: polymorph S107 of CsRbAgBrF2

The state of this polymorph that was run is S130.

The modes are from r²SCAN+rVV10, and the response to a field from r²SCAN, in our DFT code.

A single crystal shows a mode's Raman tensor entry by entry. With the laser polarised along i and the analyser along j, a line's area goes as the square of the entry ij, summed over a degenerate mode's partners, times (ν₀ − ν)⁴ (n + 1)/ν, as in a powder. So turning the crystal sorts the lines by symmetry. The tensors are those calculated for the Raman spectrum, in the Cartesian axes of the relaxed cell, and are printed in its log.

The largest area is that of the mode at 45 cm⁻¹ (A1) in the geometry xx, where the squared entry is 0.6915 Å⁴/amu. With that as 100, at 532 nm and 300 K, the areas are:

| cm⁻¹ | Symmetry | xx | yy | zz | yz | xz | xy |
| --- | --- | --- | --- | --- | --- | --- | --- |
| 18.7 | B2 | 0.0 | 0.0 | 0.0 | 0.0 | 3.6 | 0.0 |
| 20.8 | B1 | 0.0 | 0.0 | 0.0 | 3.1 | 0.0 | 0.0 |
| 31.6 | B1 | 0.0 | 0.0 | 0.0 | 0.0 | 0.0 | 0.0 |
| 33.8 | B1 | 0.0 | 0.0 | 0.0 | 0.7 | 0.0 | 0.0 |
| 34.0 | B2 | 0.0 | 0.0 | 0.0 | 0.0 | 0.3 | 0.0 |
| 41.1 | A2 | 0.0 | 0.0 | 0.0 | 0.0 | 0.0 | 0.0 |
| 44.6 | A1 | 100.0 | 15.5 | 2.4 | 0.0 | 0.0 | 0.0 |
| 46.7 | B2 | 0.0 | 0.0 | 0.0 | 0.0 | 0.3 | 0.0 |
| 50.3 | A2 | 0.0 | 0.0 | 0.0 | 0.0 | 0.0 | 0.2 |
| 52.6 | B2 | 0.0 | 0.0 | 0.0 | 0.0 | 0.1 | 0.0 |
| 53.4 | B1 | 0.0 | 0.0 | 0.0 | 0.0 | 0.0 | 0.0 |
| 62.3 | A1 | 18.9 | 2.6 | 0.2 | 0.0 | 0.0 | 0.0 |
| 75.5 | A1 | 0.0 | 0.0 | 0.0 | 0.0 | 0.0 | 0.0 |
| 75.7 | B2 | 0.0 | 0.0 | 0.0 | 0.0 | 0.1 | 0.0 |
| 94.4 | A1 | 0.7 | 5.1 | 4.3 | 0.0 | 0.0 | 0.0 |
| 103.0 | A1 | 0.0 | 0.1 | 2.0 | 0.0 | 0.0 | 0.0 |
| 108.6 | B2 | 0.0 | 0.0 | 0.0 | 0.0 | 0.0 | 0.0 |
| 114.6 | A2 | 0.0 | 0.0 | 0.0 | 0.0 | 0.0 | 0.2 |
| 125.3 | B1 | 0.0 | 0.0 | 0.0 | 0.0 | 0.0 | 0.0 |
| 134.6 | B2 | 0.0 | 0.0 | 0.0 | 0.0 | 0.0 | 0.0 |
| 140.5 | A2 | 0.0 | 0.0 | 0.0 | 0.0 | 0.0 | 2.2 |
| 157.3 | B1 | 0.0 | 0.0 | 0.0 | 0.9 | 0.0 | 0.0 |
| 158.5 | B2 | 0.0 | 0.0 | 0.0 | 0.0 | 1.0 | 0.0 |
| 161.8 | A1 | 0.0 | 0.0 | 0.0 | 0.0 | 0.0 | 0.0 |
| 179.2 | B1 | 0.0 | 0.0 | 0.0 | 0.0 | 0.0 | 0.0 |
| 181.9 | B1 | 0.0 | 0.0 | 0.0 | 0.3 | 0.0 | 0.0 |
| 182.3 | B2 | 0.0 | 0.0 | 0.0 | 0.0 | 0.3 | 0.0 |
| 198.6 | B2 | 0.0 | 0.0 | 0.0 | 0.0 | 0.0 | 0.0 |
| 223.0 | A2 | 0.0 | 0.0 | 0.0 | 0.0 | 0.0 | 0.0 |
| 228.4 | A1 | 0.2 | 0.1 | 1.4 | 0.0 | 0.0 | 0.0 |
| 233.4 | B2 | 0.0 | 0.0 | 0.0 | 0.0 | 0.0 | 0.0 |
| 262.7 | A2 | 0.0 | 0.0 | 0.0 | 0.0 | 0.0 | 0.0 |
| 292.1 | A1 | 0.3 | 0.3 | 1.3 | 0.0 | 0.0 | 0.0 |

The polar modes' values are for transverse waves, and a geometry that makes a longitudinal or an oblique wave would shift them.

The Raman tensors are static ones, which hold for a laser well below the crystal's electronic transitions. On its k-mesh, r²SCAN+rVV10 gives 2.44 eV for both the gap and the smallest direct gap. The r²SCAN run for the field gives a gap of 2.48 eV on its own mesh. HSE06 gives 3.27 eV, on the mesh of its run in a field. The laser's 2.33 eV is 0.11 eV below the smallest calculated gap, where the approach to resonance can already strengthen some lines more than others.

These gaps are only a guide to where absorption starts, since semilocal functionals tend to make gaps too small, a k-mesh can miss the band edges, and excitons are left out. The modes' frequencies and symmetries don't depend on the laser, but the strengths are those of scattering far from resonance, and a spectrum measured with this laser may have different ones.

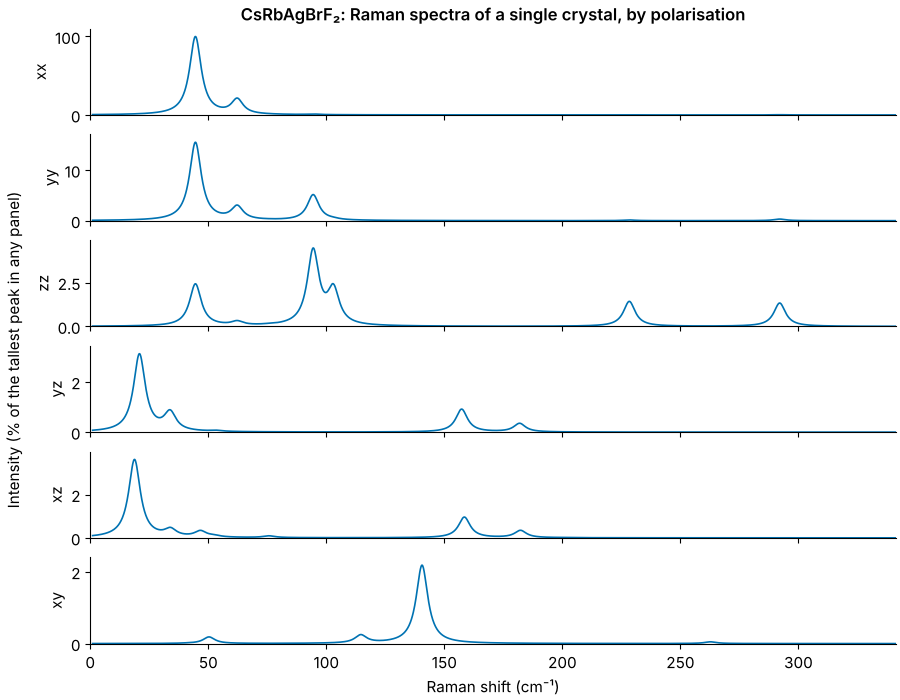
The Raman spectra of a single crystal of polymorph S107 of CsRbAgBrF2 at 532 nm and 300 K, with resonance left out. Each panel's two letters are the Cartesian axes along which the incoming and the scattered light are polarised, and each has its own scale. Lines are drawn 6 cm⁻¹ wide.

## Isotope shifts of the vibrations: polymorph S107 of CsRbAgBrF2

The state of this polymorph that was run is S130.

The modes are from r²SCAN+rVV10, in our DFT code.

Changing an isotope changes the masses and leaves the force constants alone, so the shifts show which atoms each line belongs to. The dynamical matrix was built again from the force constants that were calculated for the vibrations at Γ, with each of the elements below in turn given another mass, and modes were paired by the overlap of their eigenvectors. A star marks a pair whose squared overlap is under 0.7, where the new mass mixes neighbouring modes and the shift means little. The masses are physical constants.

| Element | Usual mass (amu) | Substituted mass (amu) |
| --- | --- | --- |
| Br | 79.904 | 80.916 |
| Rb | 85.468 | 86.909 |
| Ag | 107.868 | 108.905 |

| cm⁻¹ | Symmetry | Br's share (%), and shift with ⁸¹Br (cm⁻¹) | Rb's share (%), and shift with ⁸⁷Rb (cm⁻¹) | Ag's share (%), and shift with ¹⁰⁹Ag (cm⁻¹) |
| --- | --- | --- | --- | --- |
| 18.7 | B2 | 9, -0.01 | 5, -0.01 | 22, -0.02 |
| 20.8 | B1 | 5, -0.01 | 7, -0.01 | 26, -0.03 |
| 31.6 | B1 | 26, -0.05 | 6, -0.02 | 63, -0.10 |
| 33.8 | B1 | 1, 0.00 | 51, -0.14 | 36, -0.06 |
| 34.0 | B2 | 11, -0.02 | 59, -0.17 | 18, -0.03 |
| 41.1 | A2 | 1, 0.00 | 3, -0.01 | 8, -0.02 |
| 44.6 | A1 | 67, -0.19 | 0, 0.00 | 16, -0.04 |
| 46.7 | B2 | 19, -0.06 | 14, -0.05 | 61, -0.14 |
| 50.3 | A2 | 5, -0.01 | 2, -0.01 | 72, -0.17 |
| 52.6 | B2 | 56, -0.19 | 23, -0.10 | 12, -0.03 |
| 53.4 | B1 | 0, 0.00 | 0, 0.00 | 0, 0.00 |
| 62.3 | A1 | 40, -0.16 | 0, 0.00 | 13, -0.04 |
| 75.5 | A1 | 0, 0.00 | 100, -0.63 | 0, 0.00 |
| 75.7 | B2 | 41, -0.19 | 30, -0.19 | 8, -0.03 |
| 94.4 | A1 | 54, -0.32 | 5, -0.04 | 35, -0.16 |
| 103.0 | A1 | 20, -0.12 | 65, -0.56 | 1, -0.01 |
| 108.6 | B2 | 1, -0.01 | 19, -0.17 | 0, 0.00 |
| 114.6 | A2 | 7, -0.05 | 90, -0.86 | 1, -0.01 |
| 125.3 | B1 | 48, -0.38 | 1, -0.01 | 49, -0.29 |
| 134.6 | B2 | 44, -0.37 | 1, -0.01 | 53, -0.34 |
| 140.5 | A2 | 86, -0.76 | 4, -0.05 | 8, -0.06 |
| 157.3 | B1 | 0, 0.00 | 0, 0.00 | 0, 0.00 |
| 158.5 | B2 | 0, 0.00 | 0, 0.00 | 0, 0.00 |
| 161.8 | A1 | 0, 0.00 | 0, 0.00 | 0, 0.00 |
| 179.2 | B1 | 0, 0.00 | 0, 0.00 | 0, 0.00 |
| 181.9 | B1 | 1, -0.01 | 16, -0.24 | 1, -0.01 |
| 182.3 | B2 | 1, -0.01 | 16, -0.25 | 1, 0.00 |
| 198.6 | B2 | 0, 0.00 | 12, -0.20 | 0, 0.00 |
| 223.0 | A2 | 1, -0.01 | 0, -0.01 | 1, -0.01 |
| 228.4 | A1 | 1, -0.01 | 10, -0.19 | 0, 0.00 |
| 233.4 | B2 | 0, 0.00 | 1, -0.02 | 0, 0.00 |
| 262.7 | A2 | 0, -0.01 | 0, 0.00 | 9, -0.11 |
| 292.1 | A1 | 0, 0.00 | 0, 0.00 | 10, -0.13 |

For a small change of mass, or a mode that the element dominates, and unless the mode mixes with a near one of its own symmetry, a shift is close to ω[√(1 − s(1 − m/m′)) − 1], where m and m′ are the two masses and s is the element's share of the kinetic energy. That is exact for a diatomic molecule, and for any mode to first order in the change of mass. For the mode at 115 cm⁻¹ (A2) with ⁸⁷Rb that is 114.6 × [√(1 − 0.902 × 0.0166) − 1] = -0.86 cm⁻¹, against -0.86 from the whole matrix. The shifts are harmonic, and leave out the change of volume and the disorder of a mixture of isotopes.

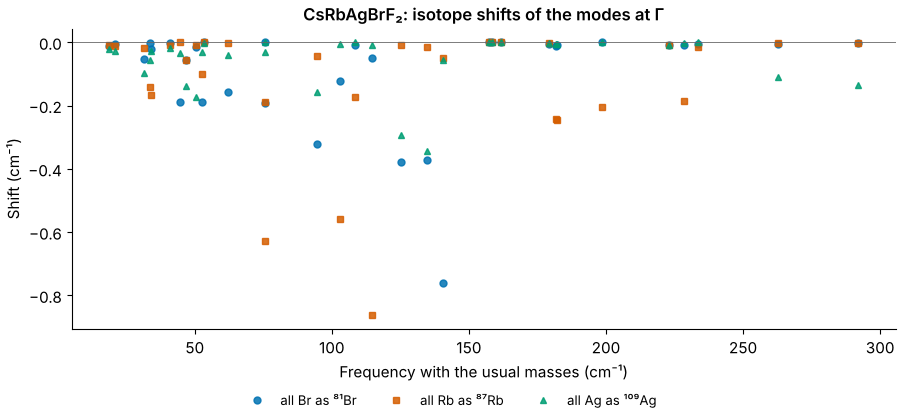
How far each real mode at Γ of polymorph S107 of CsRbAgBrF2 moves when all atoms of one element are given another isotope's mass.

## The vibrations under pressure: polymorph S107 of CsRbAgBrF2

The state of this polymorph that was run is S130.

The modes are from r²SCAN+rVV10, in our DFT code.

Pressure shortens bonds and usually raises their frequencies, and a mode that falls instead may point to a coming distortion. The elastic constants and the atoms' shifts under strain, from strained cells, gave the cell and the atoms for a small pressure of each sign. Each of those cells then had its force constants calculated as the relaxed one had, by displacements of 0.015 Å in r²SCAN+rVV10, in our DFT code.

### The squeezed cell

Its vectors, as rows in Å, are:

```
 3.8879   0.0000   0.0018
 0.0000   7.7402   0.0000
-0.0045   0.0000   9.8931
```

It returned this stress in GPa, positive in tension:

```
-0.2948   0.0000   0.0000
 0.0000  -0.2946   0.0000
 0.0000   0.0000  -0.2959
```

So its pressure is +0.2946 GPa from the relaxed cell's 0.0006, at a volume -1.20% from it. The largest force left on an atom is 0.8 meV/Å. Its displaced cells returned these forces in eV/Å, with the shifts in Å:

```
at rest
F1 0.00002 0.00000 0.00018
F2 0.00000 0.00000 0.00035
F3 -0.00002 0.00000 0.00018
F4 0.00000 0.00000 0.00035
Br1 0.00056 0.00000 0.00006
Br2 -0.00056 0.00000 0.00006
Rb1 -0.00006 0.00000 -0.00034
Rb2 0.00006 0.00000 -0.00034
Ag1 0.00000 0.00000 0.00046
Ag2 0.00000 0.00000 0.00046
Cs1 0.00000 0.00000 -0.00084
Cs2 0.00000 0.00000 -0.00084

F1 moved by 0.00673 0.01340 0.00000
F1 -0.01178 -0.03447 -0.00027
F2 0.00005 0.00008 -0.00196
F3 0.00102 0.01332 0.00021
F4 0.00004 0.00011 0.00268
Br1 0.00072 0.00171 0.00015
Br2 -0.00061 -0.00147 0.00010
Rb1 0.00000 -0.00319 -0.00033
Rb2 -0.00032 0.00250 -0.00029
Ag1 0.00001 0.00002 0.00075
Ag2 0.00000 0.00000 0.00016
Cs1 0.00558 0.01092 0.00668
Cs2 0.00536 0.01047 -0.00813

F1 moved by -0.00673 -0.01340 0.00000
F1 0.01183 0.03448 -0.00031
F2 -0.00005 -0.00012 0.00267
F3 -0.00105 -0.01332 0.00012
F4 -0.00005 -0.00007 -0.00197
Br1 0.00041 -0.00170 0.00000
Br2 -0.00052 0.00147 0.00001
Rb1 -0.00012 0.00319 -0.00031
Rb2 0.00045 -0.00250 -0.00025
Ag1 -0.00001 0.00000 0.00015
Ag2 0.00000 -0.00002 0.00074
Cs1 -0.00497 -0.01023 -0.00797
Cs2 -0.00585 -0.01118 0.00685

F1 moved by -0.00001 0.00000 0.01500
F1 0.00008 0.00000 -0.04646
F2 0.00004 -0.00405 0.00461
F3 -0.00010 0.00000 -0.00525
F4 0.00004 0.00405 0.00461
Br1 0.00034 0.00000 0.00168
Br2 -0.00010 0.00000 0.00593
Rb1 -0.00005 0.00000 0.00035
Rb2 0.00015 0.00000 0.02712
Ag1 -0.00007 -0.00009 -0.00365
Ag2 -0.00007 0.00009 -0.00365
Cs1 -0.00009 0.00708 0.00719
Cs2 -0.00009 -0.00708 0.00719

F1 moved by 0.00001 0.00000 -0.01500
F1 -0.00006 0.00000 0.04918
F2 -0.00004 0.00411 -0.00389
F3 0.00007 0.00000 0.00565
F4 -0.00004 -0.00411 -0.00389
Br1 0.00078 0.00000 -0.00159
Br2 -0.00100 0.00000 -0.00579
Rb1 -0.00007 0.00000 -0.00108
Rb2 -0.00002 0.00000 -0.03006
Ag1 0.00007 0.00006 0.00460
Ag2 0.00007 -0.00006 0.00460
Cs1 0.00016 -0.00695 -0.00895
Cs2 0.00016 0.00695 -0.00895

F2 moved by 0.00548 0.00000 0.01396
F1 0.00007 -0.00243 0.00413
F2 -0.01223 0.00005 -0.06417
F3 0.00001 0.00243 0.00410
F4 0.00087 0.00000 -0.00599
Br1 -0.00034 -0.00432 0.00425
Br2 0.00154 0.00515 0.00464
Rb1 0.00518 -0.00029 0.00551
Rb2 0.00520 0.00016 0.00559
Ag1 -0.00047 -0.00068 0.04885
Ag2 0.00002 -0.00006 0.00603
Cs1 0.00018 0.00001 -0.00870
Cs2 0.00003 -0.00002 -0.00455

F2 moved by -0.00548 0.00000 -0.01396
F1 -0.00003 0.00240 -0.00382
F2 0.01171 -0.00005 0.06970
F3 -0.00004 -0.00240 -0.00378
F4 -0.00086 0.00000 0.00675
Br1 0.00146 0.00440 -0.00419
Br2 -0.00273 -0.00527 -0.00460
Rb1 -0.00519 0.00035 -0.00618
Rb2 -0.00496 -0.00024 -0.00625
Ag1 0.00080 0.00072 -0.05232
Ag2 -0.00002 0.00007 -0.00519
Cs1 -0.00011 -0.00002 0.00698
Cs2 0.00004 0.00002 0.00289

F2 moved by 0.00000 0.01500 0.00000
F1 0.00003 0.00012 -0.00389
F2 0.00013 -0.04202 -0.00007
F3 0.00000 0.00009 0.00428
F4 0.00000 0.01174 0.00032
Br1 0.00169 0.00201 -0.00201
Br2 0.00057 0.00205 0.00214
Rb1 -0.00021 0.01436 0.00238
Rb2 -0.00008 0.01357 -0.00285
Ag1 -0.00213 0.00021 0.00064
Ag2 -0.00003 -0.00248 0.00050
Cs1 0.00005 0.00305 -0.00084
Cs2 0.00004 -0.00270 -0.00086

Br1 moved by 0.00673 0.01340 0.00000
F1 0.00017 0.00170 0.00008
F2 0.00177 0.00231 -0.00495
F3 -0.00006 -0.00147 -0.00002
F4 -0.00026 0.00131 0.00423
Br1 -0.00801 -0.05272 0.00334
Br2 -0.00432 0.02108 -0.00116
Rb1 -0.00013 0.00160 -0.00002
Rb2 0.00008 -0.00167 -0.00050
Ag1 0.01506 0.01802 -0.00672
Ag2 -0.00499 0.00825 0.00593
Cs1 0.00091 0.00113 0.00114
Cs2 -0.00016 0.00046 -0.00160

Br1 moved by -0.00673 -0.01340 0.00000
F1 -0.00014 -0.00171 0.00027
F2 -0.00182 -0.00233 0.00570
F3 0.00003 0.00147 0.00038
F4 0.00028 -0.00131 -0.00350
Br1 0.01053 0.05392 -0.00416
Br2 0.00320 -0.02097 0.00128
Rb1 0.00000 -0.00160 -0.00069
Rb2 0.00004 0.00167 -0.00017
Ag1 -0.01649 -0.01954 0.00842
Ag2 0.00506 -0.00799 -0.00477
Cs1 -0.00087 -0.00118 -0.00291
Cs2 0.00025 -0.00044 -0.00012

Br1 moved by -0.00001 0.00000 0.01500
F1 0.00018 0.00000 0.00181
F2 -0.00055 -0.00208 0.00509
F3 -0.00012 0.00000 0.00601
F4 -0.00055 0.00208 0.00509
Br1 0.00902 0.00000 -0.03123
Br2 0.00216 0.00000 -0.00144
Rb1 0.00062 0.00000 0.00624
Rb2 0.00004 0.00000 -0.00166
Ag1 -0.00622 -0.01083 0.00393
Ag2 -0.00622 0.01083 0.00393
Cs1 0.00085 0.00067 0.00098
Cs2 0.00085 -0.00067 0.00098

Br1 moved by 0.00001 0.00000 -0.01500
F1 -0.00015 0.00000 -0.00146
F2 0.00054 0.00207 -0.00440
F3 0.00009 0.00000 -0.00570
F4 0.00054 -0.00207 -0.00440
Br1 -0.00771 0.00000 0.03135
Br2 -0.00329 0.00000 0.00157
Rb1 -0.00069 0.00000 -0.00636
Rb2 0.00009 0.00000 0.00101
Ag1 0.00615 0.01071 -0.00312
Ag2 0.00615 -0.01071 -0.00312
Cs1 -0.00082 -0.00074 -0.00281
Cs2 -0.00082 0.00074 -0.00281

Rb1 moved by 0.00673 0.01340 0.00000
F1 0.00008 -0.00319 0.00016
F2 0.00579 0.01201 0.00003
F3 -0.00040 0.00250 0.00008
F4 0.00684 0.01296 0.00052
Br1 0.00050 0.00160 0.00039
Br2 -0.00054 -0.00167 0.00008
Rb1 -0.01332 -0.04204 -0.00030
Rb2 -0.00047 0.01489 -0.00034
Ag1 0.00037 0.00086 0.00663
Ag2 0.00058 0.00096 -0.00583
Cs1 0.00032 0.00058 -0.00328
Cs2 0.00032 0.00053 0.00161

Rb1 moved by -0.00673 -0.01340 0.00000
F1 -0.00005 0.00319 0.00015
F2 -0.00654 -0.01282 0.00047
F3 0.00037 -0.00250 0.00017
F4 -0.00608 -0.01214 -0.00003
Br1 0.00063 -0.00160 -0.00020
Br2 -0.00058 0.00167 0.00006
Rb1 0.01317 0.04202 0.00021
Rb2 0.00060 -0.01489 -0.00033
Ag1 -0.00039 -0.00085 -0.00575
Ag2 -0.00056 -0.00096 0.00671
Cs1 -0.00026 -0.00053 0.00159
Cs2 -0.00024 -0.00058 -0.00330

Rb1 moved by -0.00001 0.00000 0.01500
F1 -0.00001 0.00000 0.00091
F2 -0.00010 0.00264 0.00668
F3 0.00001 0.00000 0.02995
F4 -0.00010 -0.00264 0.00668
Br1 0.00128 0.00000 0.00608
Br2 -0.00019 0.00000 -0.00129
Rb1 -0.00057 0.00000 -0.05790
Rb2 0.00008 0.00000 -0.00565
Ag1 -0.00020 0.00306 0.00239
Ag2 -0.00020 -0.00306 0.00239
Cs1 0.00003 -0.00443 0.00472
Cs2 0.00003 0.00443 0.00472

Rb1 moved by 0.00001 0.00000 -0.01500
F1 0.00004 0.00000 -0.00051
F2 0.00010 -0.00259 -0.00596
F3 -0.00004 0.00000 -0.02723
F4 0.00010 0.00259 -0.00596
Br1 -0.00021 0.00000 -0.00653
Br2 -0.00094 0.00000 0.00139
Rb1 0.00049 0.00000 0.05527
Rb2 0.00005 0.00000 0.00495
Ag1 0.00020 -0.00312 -0.00144
Ag2 0.00020 0.00312 -0.00144
Cs1 0.00004 0.00437 -0.00636
Cs2 0.00004 -0.00437 -0.00636

Ag1 moved by 0.00548 0.00000 0.01396
F1 0.00003 0.00032 -0.00369
F2 -0.00078 -0.00080 0.05312
F3 -0.00002 -0.00032 -0.00364
F4 0.00002 0.00001 0.00598
Br1 0.00250 -0.00250 0.00107
Br2 0.00591 0.01073 0.00556
Rb1 0.00025 0.00648 0.00137
Rb2 0.00055 -0.00655 0.00152
Ag1 -0.00842 -0.00754 -0.06575
Ag2 0.00007 0.00014 -0.00528
Cs1 -0.00010 -0.00003 0.00750
Cs2 0.00004 0.00006 0.00196

Ag1 moved by -0.00548 0.00000 -0.01396
F1 0.00000 -0.00029 0.00403
F2 0.00048 0.00076 -0.04806
F3 -0.00001 0.00029 0.00398
F4 -0.00002 -0.00001 -0.00524
Br1 -0.00164 0.00245 -0.00097
Br2 -0.00743 -0.01123 -0.00553
Rb1 -0.00036 -0.00642 -0.00205
Rb2 -0.00040 0.00649 -0.00220
Ag1 0.00931 0.00811 0.06279
Ag2 -0.00007 -0.00012 0.00616
Cs1 0.00018 0.00002 -0.00933
Cs2 0.00003 -0.00005 -0.00362

Ag1 moved by 0.00000 0.01500 0.00000
F1 0.00002 0.00001 0.00011
F2 -0.00192 0.00021 0.00007
F3 -0.00001 0.00001 0.00026
F4 0.00018 -0.00248 0.00035
Br1 0.01281 0.01549 -0.01101
Br2 0.01093 0.01460 0.01054
Rb1 -0.00018 0.00101 0.00277
Rb2 -0.00005 0.00102 -0.00341
Ag1 -0.02140 -0.03921 0.00127
Ag2 -0.00036 0.00965 0.00048
Cs1 0.00002 -0.00245 -0.00084
Cs2 0.00005 0.00214 -0.00085

Cs1 moved by 0.00548 0.00000 0.01396
F1 0.00415 0.00753 0.00767
F2 0.00014 0.00001 -0.00750
F3 0.00447 -0.00766 0.00777
F4 -0.00001 0.00000 -0.00337
Br1 0.00222 0.00172 0.00221
Br2 -0.00163 -0.00126 0.00157
Rb1 0.00018 -0.00253 0.00483
Rb2 0.00028 0.00253 0.00482
Ag1 -0.00015 -0.00001 0.00896
Ag2 0.00001 -0.00001 0.00325
Cs1 -0.00874 -0.00034 -0.02513
Cs2 -0.00086 0.00001 -0.00537

Cs1 moved by -0.00548 0.00000 -0.01396
F1 -0.00435 -0.00777 -0.00726
F2 -0.00015 0.00000 0.00818
F3 -0.00473 0.00791 -0.00736
F4 0.00000 0.00000 0.00406
Br1 -0.00101 -0.00160 -0.00193
Br2 0.00048 0.00117 -0.00134
Rb1 -0.00031 0.00256 -0.00549
Rb2 -0.00016 -0.00256 -0.00549
Ag1 0.00013 0.00001 -0.00787
Ag2 -0.00001 0.00001 -0.00232
Cs1 0.00919 0.00029 0.02292
Cs2 0.00093 0.00000 0.00367

Cs1 moved by 0.00000 0.01500 0.00000
F1 -0.00026 0.01163 0.00702
F2 0.00004 0.00305 0.00034
F3 -0.00030 0.01232 -0.00702
F4 0.00005 -0.00270 0.00037
Br1 0.00136 0.00092 0.00079
Br2 0.00022 0.00087 -0.00062
Rb1 -0.00007 0.00060 -0.00476
Rb2 0.00006 0.00064 0.00405
Ag1 -0.00007 -0.00245 0.00045
Ag2 -0.00015 0.00214 0.00045
Cs1 -0.00082 -0.05483 -0.00049
Cs2 0.00002 0.02773 -0.00084
```

### The stretched cell

Its vectors, as rows in Å, are:

```
 3.9153   0.0000   0.0018
 0.0000   7.7826   0.0000
-0.0046   0.0000  10.0077
```

It returned this stress in GPa, positive in tension:

```
0.2718  0.0000  0.0000
0.0000  0.2719  0.0000
0.0000  0.0000  0.2701
```

So its pressure is -0.2718 GPa from the relaxed cell's 0.0006, at a volume +1.20% from it. The largest force left on an atom is 0.8 meV/Å. Its displaced cells returned these forces in eV/Å, with the shifts in Å:

```
at rest
F1 0.00001 0.00000 0.00029
F2 0.00000 0.00000 0.00053
F3 -0.00001 0.00000 0.00029
F4 0.00000 0.00000 0.00053
Br1 0.00051 0.00000 -0.00001
Br2 -0.00051 0.00000 -0.00001
Rb1 -0.00005 0.00000 -0.00036
Rb2 0.00005 0.00000 -0.00036
Ag1 0.00000 0.00000 0.00032
Ag2 0.00000 0.00000 0.00032
Cs1 0.00000 0.00000 -0.00079
Cs2 0.00000 0.00000 -0.00079

F1 moved by 0.00674 0.01340 0.00000
F1 -0.01083 -0.03238 -0.00012
F2 0.00006 0.00009 -0.00174
F3 0.00096 0.01310 0.00032
F4 0.00005 0.00011 0.00283
Br1 0.00063 0.00161 0.00007
Br2 -0.00055 -0.00142 0.00003
Rb1 0.00001 -0.00314 -0.00036
Rb2 -0.00018 0.00274 -0.00033
Ag1 0.00001 0.00002 0.00066
Ag2 0.00000 0.00000 -0.00004
Cs1 0.00503 0.00984 0.00592
Cs2 0.00487 0.00943 -0.00730

F1 moved by -0.00674 -0.01340 0.00000
F1 0.01086 0.03240 -0.00017
F2 -0.00005 -0.00013 0.00281
F3 -0.00098 -0.01310 0.00023
F4 -0.00005 -0.00007 -0.00175
Br1 0.00039 -0.00161 -0.00008
Br2 -0.00048 0.00142 -0.00006
Rb1 -0.00011 0.00314 -0.00033
Rb2 0.00029 -0.00274 -0.00029
Ag1 -0.00001 0.00000 -0.00004
Ag2 0.00000 -0.00002 0.00065
Cs1 -0.00448 -0.00918 -0.00713
Cs2 -0.00533 -0.01011 0.00610

F1 moved by -0.00001 0.00000 0.01500
F1 0.00009 0.00000 -0.04291
F2 0.00005 -0.00395 0.00479
F3 -0.00010 0.00000 -0.00507
F4 0.00005 0.00395 0.00479
Br1 0.00028 0.00000 0.00164
Br2 -0.00004 0.00000 0.00548
Rb1 -0.00004 0.00000 0.00031
Rb2 0.00014 0.00000 0.02414
Ag1 -0.00008 -0.00009 -0.00370
Ag2 -0.00008 0.00009 -0.00370
Cs1 -0.00011 0.00632 0.00712
Cs2 -0.00011 -0.00632 0.00712

F1 moved by 0.00001 0.00000 -0.01500
F1 -0.00008 0.00000 0.04572
F2 -0.00005 0.00401 -0.00371
F3 0.00008 0.00000 0.00568
F4 -0.00005 -0.00401 -0.00371
Br1 0.00074 0.00000 -0.00170
Br2 -0.00096 0.00000 -0.00550
Rb1 -0.00006 0.00000 -0.00108
Rb2 -0.00004 0.00000 -0.02689
Ag1 0.00008 0.00006 0.00437
Ag2 0.00008 -0.00006 0.00437
Cs1 0.00016 -0.00620 -0.00876
Cs2 0.00016 0.00620 -0.00876

F2 moved by 0.00546 0.00000 0.01397
F1 0.00006 -0.00239 0.00424
F2 -0.01106 0.00003 -0.06271
F3 0.00002 0.00239 0.00420
F4 0.00079 0.00000 -0.00591
Br1 -0.00061 -0.00432 0.00419
Br2 0.00173 0.00525 0.00463
Rb1 0.00463 -0.00058 0.00571
Rb2 0.00461 0.00047 0.00578
Ag1 -0.00034 -0.00077 0.04697
Ag2 0.00002 -0.00007 0.00593
Cs1 0.00017 0.00002 -0.00865
Cs2 0.00002 -0.00002 -0.00453

F2 moved by -0.00546 0.00000 -0.01397
F1 -0.00004 0.00236 -0.00371
F2 0.01056 -0.00003 0.06834
F3 -0.00004 -0.00237 -0.00367
F4 -0.00078 0.00000 0.00703
Br1 0.00163 0.00439 -0.00428
Br2 -0.00282 -0.00537 -0.00473
Rb1 -0.00462 0.00065 -0.00642
Rb2 -0.00440 -0.00054 -0.00650
Ag1 0.00066 0.00082 -0.05074
Ag2 -0.00002 0.00007 -0.00536
Cs1 -0.00011 -0.00002 0.00702
Cs2 0.00003 0.00002 0.00297

F2 moved by 0.00000 0.01500 0.00000
F1 0.00003 0.00012 -0.00368
F2 0.00007 -0.03885 0.00013
F3 0.00001 0.00010 0.00428
F4 0.00000 0.01142 0.00050
Br1 0.00177 0.00203 -0.00212
Br2 0.00076 0.00207 0.00210
Rb1 -0.00018 0.01283 0.00210
Rb2 -0.00007 0.01209 -0.00263
Ag1 -0.00239 0.00029 0.00049
Ag2 -0.00002 -0.00244 0.00036
Cs1 0.00004 0.00295 -0.00079
Cs2 0.00004 -0.00261 -0.00081

Br1 moved by 0.00674 0.01340 0.00000
F1 0.00013 0.00161 0.00018
F2 0.00186 0.00238 -0.00490
F3 -0.00005 -0.00142 0.00008
F4 -0.00044 0.00126 0.00436
Br1 -0.00843 -0.05241 0.00394
Br2 -0.00342 0.01966 -0.00132
Rb1 -0.00009 0.00166 -0.00003
Rb2 0.00007 -0.00167 -0.00053
Ag1 0.01616 0.01934 -0.00685
Ag2 -0.00629 0.00833 0.00544
Cs1 0.00078 0.00095 0.00071
Cs2 -0.00023 0.00030 -0.00114

Br1 moved by -0.00674 -0.01340 0.00000
F1 -0.00011 -0.00161 0.00039
F2 -0.00190 -0.00241 0.00601
F3 0.00002 0.00142 0.00050
F4 0.00046 -0.00127 -0.00327
Br1 0.01101 0.05377 -0.00497
Br2 0.00241 -0.01955 0.00129
Rb1 -0.00002 -0.00166 -0.00073
Rb2 0.00004 0.00166 -0.00019
Ag1 -0.01766 -0.02098 0.00832
Ag2 0.00626 -0.00810 -0.00458
Cs1 -0.00075 -0.00099 -0.00235
Cs2 0.00029 -0.00028 -0.00047

Br1 moved by -0.00001 0.00000 0.01500
F1 0.00017 0.00000 0.00195
F2 -0.00062 -0.00212 0.00531
F3 -0.00011 0.00000 0.00575
F4 -0.00062 0.00212 0.00531
Br1 0.01053 0.00000 -0.02929
Br2 0.00239 0.00000 -0.00122
Rb1 0.00066 0.00000 0.00516
Rb2 0.00003 0.00000 -0.00167
Ag1 -0.00699 -0.01098 0.00385
Ag2 -0.00699 0.01098 0.00385
Cs1 0.00080 0.00030 0.00047
Cs2 0.00080 -0.00030 0.00047

Br1 moved by 0.00001 0.00000 -0.01500
F1 -0.00016 0.00000 -0.00139
F2 0.00061 0.00210 -0.00426
F3 0.00009 0.00000 -0.00522
F4 0.00061 -0.00210 -0.00426
Br1 -0.00931 0.00000 0.02925
Br2 -0.00341 0.00000 0.00120
Rb1 -0.00071 0.00000 -0.00538
Rb2 0.00008 0.00000 0.00097
Ag1 0.00690 0.01086 -0.00332
Ag2 0.00690 -0.01086 -0.00332
Cs1 -0.00078 -0.00037 -0.00217
Cs2 -0.00078 0.00037 -0.00217

Rb1 moved by 0.00674 0.01340 0.00000
F1 0.00007 -0.00314 0.00027
F2 0.00517 0.01070 -0.00007
F3 -0.00024 0.00274 0.00020
F4 0.00612 0.01157 0.00100
Br1 0.00047 0.00166 0.00032
Br2 -0.00049 -0.00166 0.00001
Rb1 -0.01208 -0.03909 -0.00035
Rb2 -0.00047 0.01449 -0.00036
Ag1 0.00034 0.00079 0.00636
Ag2 0.00057 0.00090 -0.00585
Cs1 0.00030 0.00054 -0.00316
Cs2 0.00030 0.00050 0.00159

Rb1 moved by -0.00674 -0.01340 0.00000
F1 -0.00005 0.00314 0.00026
F2 -0.00586 -0.01145 0.00094
F3 0.00022 -0.00274 0.00029
F4 -0.00543 -0.01081 -0.00013
Br1 0.00055 -0.00166 -0.00030
Br2 -0.00053 0.00166 -0.00002
Rb1 0.01196 0.03908 0.00017
Rb2 0.00058 -0.01449 -0.00035
Ag1 -0.00036 -0.00078 -0.00576
Ag2 -0.00055 -0.00090 0.00645
Cs1 -0.00025 -0.00050 0.00157
Cs2 -0.00024 -0.00055 -0.00318

Rb1 moved by -0.00001 0.00000 0.01500
F1 -0.00002 0.00000 0.00100
F2 -0.00010 0.00238 0.00709
F3 0.00003 0.00000 0.02693
F4 -0.00010 -0.00238 0.00709
Br1 0.00126 0.00000 0.00499
Br2 -0.00013 0.00000 -0.00135
Rb1 -0.00058 0.00000 -0.05357
Rb2 0.00007 0.00000 -0.00562
Ag1 -0.00021 0.00291 0.00206
Ag2 -0.00021 -0.00291 0.00206
Cs1 0.00003 -0.00426 0.00466
Cs2 0.00003 0.00426 0.00466

Rb1 moved by 0.00001 0.00000 -0.01500
F1 0.00004 0.00000 -0.00039
F2 0.00010 -0.00235 -0.00601
F3 -0.00004 0.00000 -0.02410
F4 0.00010 0.00235 -0.00601
Br1 -0.00030 0.00000 -0.00555
Br2 -0.00090 0.00000 0.00129
Rb1 0.00053 0.00000 0.05111
Rb2 0.00004 0.00000 0.00487
Ag1 0.00021 -0.00296 -0.00139
Ag2 0.00021 0.00296 -0.00139
Cs1 0.00003 0.00420 -0.00620
Cs2 0.00003 -0.00420 -0.00620

Ag1 moved by 0.00546 0.00000 0.01397
F1 0.00002 0.00037 -0.00351
F2 -0.00064 -0.00089 0.05144
F3 -0.00001 -0.00037 -0.00345
F4 0.00002 0.00000 0.00620
Br1 0.00202 -0.00189 0.00079
Br2 0.00627 0.01103 0.00581
Rb1 0.00023 0.00635 0.00117
Rb2 0.00052 -0.00644 0.00132
Ag1 -0.00835 -0.00838 -0.06329
Ag2 0.00002 0.00018 -0.00545
Cs1 -0.00008 -0.00004 0.00684
Cs2 0.00004 0.00006 0.00202

Ag1 moved by -0.00546 0.00000 -0.01397
F1 0.00000 -0.00035 0.00406
F2 0.00036 0.00085 -0.04626
F3 -0.00001 0.00035 0.00400
F4 -0.00002 -0.00001 -0.00509
Br1 -0.00125 0.00180 -0.00084
Br2 -0.00768 -0.01156 -0.00594
Rb1 -0.00031 -0.00630 -0.00189
Rb2 -0.00039 0.00638 -0.00205
Ag1 0.00922 0.00902 0.06001
Ag2 -0.00002 -0.00015 0.00605
Cs1 0.00015 0.00003 -0.00855
Cs2 0.00002 -0.00006 -0.00358

Ag1 moved by 0.00000 0.01500 0.00000
F1 0.00001 0.00001 0.00022
F2 -0.00218 0.00029 0.00025
F3 -0.00001 0.00001 0.00036
F4 0.00020 -0.00244 0.00053
Br1 0.01422 0.01635 -0.01124
Br2 0.01235 0.01540 0.01060
Rb1 -0.00018 0.00094 0.00259
Rb2 -0.00007 0.00095 -0.00328
Ag1 -0.02388 -0.04057 0.00115
Ag2 -0.00045 0.00930 0.00034
Cs1 0.00001 -0.00228 -0.00079
Cs2 0.00004 0.00204 -0.00079

Cs1 moved by 0.00546 0.00000 0.01397
F1 0.00371 0.00670 0.00766
F2 0.00014 0.00001 -0.00732
F3 0.00405 -0.00684 0.00775
F4 -0.00001 0.00000 -0.00322
Br1 0.00199 0.00123 0.00158
Br2 -0.00156 -0.00080 0.00097
Rb1 0.00018 -0.00246 0.00470
Rb2 0.00025 0.00246 0.00470
Ag1 -0.00012 -0.00001 0.00809
Ag2 0.00001 0.00000 0.00312
Cs1 -0.00777 -0.00030 -0.02288
Cs2 -0.00082 0.00000 -0.00524

Cs1 moved by -0.00546 0.00000 -0.01397
F1 -0.00390 -0.00693 -0.00704
F2 -0.00014 -0.00001 0.00835
F3 -0.00428 0.00708 -0.00714
F4 0.00000 0.00000 0.00428
Br1 -0.00090 -0.00113 -0.00146
Br2 0.00051 0.00073 -0.00091
Rb1 -0.00029 0.00249 -0.00541
Rb2 -0.00015 -0.00249 -0.00541
Ag1 0.00011 0.00001 -0.00730
Ag2 -0.00001 0.00000 -0.00248
Cs1 0.00819 0.00025 0.02083
Cs2 0.00088 0.00000 0.00364

Cs1 moved by 0.00000 0.01500 0.00000
F1 -0.00028 0.01046 0.00638
F2 0.00004 0.00295 0.00052
F3 -0.00030 0.01112 -0.00615
F4 0.00006 -0.00261 0.00055
Br1 0.00128 0.00073 0.00034
Br2 0.00025 0.00068 -0.00033
Rb1 -0.00006 0.00057 -0.00461
Rb2 0.00004 0.00060 0.00386
Ag1 -0.00009 -0.00228 0.00031
Ag2 -0.00017 0.00204 0.00031
Cs1 -0.00073 -0.05100 -0.00045
Cs2 0.00002 0.02667 -0.00079
```

### The modes' shifts

Each relaxed mode's eigenvector was applied to the two cells' dynamical matrices, which gives its frequency in each to first order and keeps the modes paired. The bulk modulus from the two cells is 0.5664/0.02400 = 23.6 GPa. For the highest mode the slope is (293.61 − 290.54)/0.5664 = 5.41 cm⁻¹ per GPa, and its Grüneisen parameter, the modulus times the slope over the frequency, is 23.6 × 5.41/292.1 = 0.44. An error bar is half the difference between the slopes from squeezing and from stretching, so it holds both the noise and the curvature.

| cm⁻¹ | Symmetry | Squeezed | Stretched | Slope (cm⁻¹ per GPa) | Grüneisen parameter | Kinetic energy and motion |
| --- | --- | --- | --- | --- | --- | --- |
| 18.74 | B2 | 19.14 | 18.46 | 1.20 ± 0.17 | 1.52 | Cs 54%, Ag 22% |
| 20.84 | B1 | 21.27 | 20.49 | 1.37 ± 0.10 | 1.55 | Cs 53%, Ag 26% |
| 31.56 | B1 | 34.75 | 28.58 | 10.89 ± 0.09 | 8.15 | Ag 63%, Br 26%; stretches Ag–Br |
| 33.85 | B1 | 33.81 | 33.95 | -0.26 ± 0.13 | -0.18 | Rb 51%, Ag 36% |
| 33.97 | B2 | 33.52 | 34.40 | -1.55 ± 0.03 | -1.07 | Rb 59%, Ag 18% |
| 41.12 | A2 | 42.20 | 40.15 | 3.61 ± 0.06 | 2.07 | Cs 84% |
| 44.55 | A1 | 43.48 | 45.72 | -3.96 ± 0.33 | -2.10 | Br 67%, Ag 16%; stretches Ag–Br |
| 46.69 | B2 | 49.49 | 44.20 | 9.33 ± 0.20 | 4.72 | Ag 61%, Br 19%; stretches Ag–Br |
| 50.31 | A2 | 50.81 | 50.00 | 1.44 ± 0.30 | 0.68 | Ag 72%; shifts AgF groups |
| 52.55 | B2 | 53.20 | 52.02 | 2.09 ± 0.12 | 0.94 | Br 56%, Rb 23% |
| 53.40 | B1 | 54.99 | 51.83 | 5.58 ± 0.21 | 2.47 | Cs 100% |
| 62.27 | A1 | 63.66 | 60.96 | 4.76 ± 0.03 | 1.81 | Cs 43%, Br 40% |
| 75.47 | A1 | 77.38 | 73.58 | 6.71 ± 0.26 | 2.10 | Rb 100% |
| 75.72 | B2 | 77.80 | 73.84 | 6.99 ± 0.07 | 2.18 | Br 41%, Rb 30%; stretches Ag–Br |
| 94.43 | A1 | 94.55 | 94.41 | 0.25 ± 0.19 | 0.06 | Br 54%, Ag 35% |
| 103.01 | A1 | 104.47 | 101.65 | 4.98 ± 0.01 | 1.14 | Rb 65%, Br 20% |
| 108.62 | B2 | 110.45 | 106.85 | 6.36 ± 0.17 | 1.38 | Cs 78%, Rb 19% |
| 114.61 | A2 | 116.42 | 112.83 | 6.34 ± 0.19 | 1.30 | Rb 90% |
| 125.25 | B1 | 123.54 | 127.06 | -6.21 ± 0.42 | -1.17 | Ag 49%, Br 48%; stretches Ag–Br |
| 134.60 | B2 | 133.33 | 135.91 | -4.55 ± 0.26 | -0.80 | Ag 53%, Br 44%; stretches Ag–Br |
| 140.55 | A2 | 141.52 | 139.74 | 3.14 ± 0.18 | 0.53 | Br 86%; stretches Ag–Br |
| 157.32 | B1 | 161.07 | 153.60 | 13.18 ± 0.49 | 1.98 | F 87% |
| 158.47 | B2 | 162.09 | 154.86 | 12.76 ± 0.50 | 1.90 | F 87% |
| 161.81 | A1 | 165.22 | 158.41 | 12.02 ± 0.46 | 1.75 | F 100% |
| 179.24 | B1 | 183.53 | 175.00 | 15.06 ± 0.54 | 1.98 | F 99%; turns AgF groups |
| 181.88 | B1 | 186.44 | 177.37 | 16.02 ± 0.55 | 2.08 | F 82%, Rb 16%; turns AgF groups |
| 182.26 | B2 | 186.84 | 177.71 | 16.13 ± 0.60 | 2.09 | F 83%, Rb 16%; turns AgF groups |
| 198.55 | B2 | 203.28 | 193.96 | 16.46 ± 0.42 | 1.96 | F 87% |
| 222.98 | A2 | 225.81 | 220.19 | 9.91 ± 0.33 | 1.05 | F 97% |
| 228.35 | A1 | 232.60 | 224.23 | 14.76 ± 0.38 | 1.53 | F 89% |
| 233.41 | B2 | 237.30 | 229.63 | 13.56 ± 0.36 | 1.37 | F 98%; turns AgF groups |
| 262.72 | A2 | 264.61 | 260.89 | 6.57 ± 0.17 | 0.59 | F 91%; stretches Ag–F |
| 292.05 | A1 | 293.61 | 290.54 | 5.41 ± 0.15 | 0.44 | F 90%; stretches Ag–F |

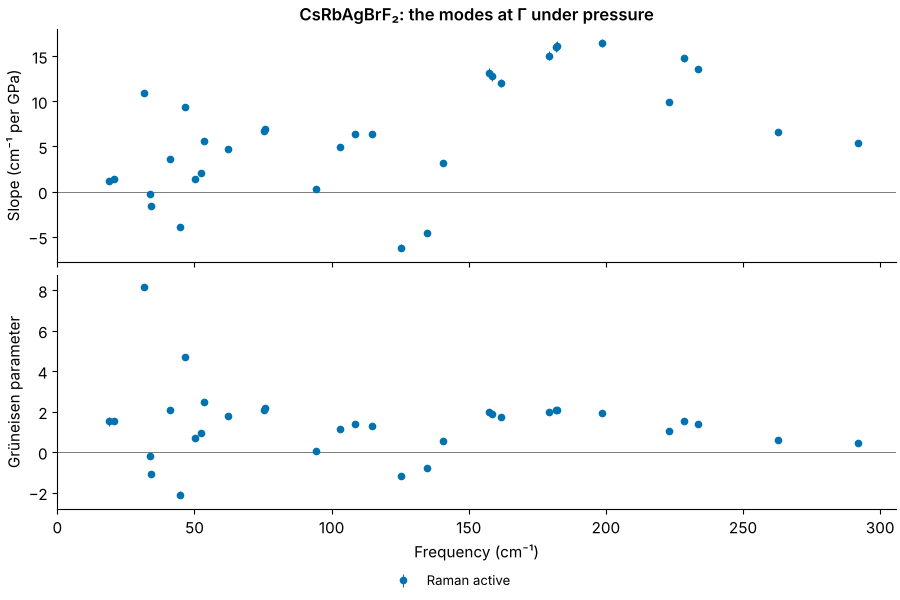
The slope with pressure (top) and the Grüneisen parameter (bottom) of each mode at Γ of polymorph S107 of CsRbAgBrF2. An error bar is half the difference between the slopes from squeezing and from stretching.

The error bars are numerical, and rounded up. They leave out the functional's own error, which is usually the larger, and all effects of temperature.

```
Our DFT code, r²SCAN+rVV10, the forces in the squeezed cell: 12 atoms (Pma2 at rest), 6×3×3 k-points, 500 eV, 20 s (median of 6 runs) on 16 CPU threads (Intel(R) Xeon(R) Processor)
Our DFT code, r²SCAN+rVV10, the forces in the squeezed cell: 12 atoms (Pma2 at rest), 6×3×3 k-points, 500 eV, 19 s (median of 16 runs) on 16 CPU threads (Intel(R) Xeon(R) Processor @ 2.30GHz)
Our DFT code, r²SCAN+rVV10, the forces in the stretched cell: 12 atoms (Pma2 at rest), 6×3×3 k-points, 500 eV, 18 s (median of 6 runs) on 16 CPU threads (Intel(R) Xeon(R) Processor)
Our DFT code, r²SCAN+rVV10, the forces in the stretched cell: 12 atoms (Pma2 at rest), 6×3×3 k-points, 500 eV, 17 s (median of 16 runs) on 16 CPU threads (Intel(R) Xeon(R) Processor @ 2.30GHz)
```

## The linear electro-optic effect: polymorph S107 of CsRbAgBrF2

The state of this polymorph that was run is S130.

The modes are from r²SCAN+rVV10, and the response to a field from r²SCAN, in our DFT code.

A field changes the inverse of ε∞ by r times the field, which is the linear electro-optic effect. In a field too fast for the crystal to change its shape, r has two parts. The electrons' is −4d/n⁴ along a principal axis, from the second-harmonic tensor d that was calculated with the piezoelectricity. In pm/V, with the light's pairs xx, yy, zz, yz, xz and xy as rows and the field along x, y and z as columns, it is:

```
 0.000   0.000  -0.055
 0.000   0.000  -0.154
 0.000   0.000  -0.923
 0.000  -0.194   0.000
-0.068   0.000   0.000
 0.000   0.000   0.000
```

The ions' part comes from modes that both carry a dipole p and have a Raman tensor R. A field E moves the mode by p·E/ω², which changes ε∞ by 4πR/V times that. The dipoles and tensors are those calculated for the infrared and Raman spectra. Each mode gives the following to r₃₃, the largest entry of the whole, and to its own largest entry, in pm/V:

| cm⁻¹ | Symmetry | Size of p (e/√amu) | Size of R (Å²/√amu) | To r₃₃ | Its largest |
| --- | --- | --- | --- | --- | --- |
| 18.7 | B2 | 0.0190 | 0.097 | 0.0000 | 0.5406 |
| 20.8 | B1 | 0.0313 | 0.099 | 0.0000 | 0.7262 |
| 31.6 | B1 | 0.1126 | 0.011 | 0.0000 | 0.1277 |
| 33.8 | B1 | 0.0413 | 0.077 | 0.0000 | 0.2811 |
| 34.0 | B2 | 0.0199 | 0.053 | 0.0000 | 0.0936 |
| 44.6 | A1 | 0.0551 | 0.903 | 0.6458 | 2.7255 |
| 46.7 | B2 | 0.1549 | 0.065 | 0.0000 | 0.4738 |
| 52.6 | B2 | 0.0271 | 0.034 | 0.0000 | 0.0341 |
| 53.4 | B1 | 0.0004 | 0.026 | 0.0000 | 0.0004 |
| 62.3 | A1 | 0.1433 | 0.532 | -0.3576 | 2.1645 |
| 75.5 | A1 | 0.0010 | 0.026 | -0.0006 | 0.0006 |
| 75.7 | B2 | 0.1523 | 0.054 | 0.0000 | 0.1490 |
| 94.4 | A1 | 0.1248 | 0.532 | -0.8717 | 0.8717 |
| 103.0 | A1 | 0.0501 | 0.262 | -0.2159 | 0.2159 |
| 108.6 | B2 | 0.0231 | 0.010 | 0.0000 | 0.0020 |
| 125.3 | B1 | 0.3249 | 0.003 | 0.0000 | 0.0057 |
| 134.6 | B2 | 0.2391 | 0.008 | 0.0000 | 0.0112 |
| 157.3 | B1 | 0.4882 | 0.355 | 0.0000 | 0.7094 |
| 158.5 | B2 | 0.4894 | 0.366 | 0.0000 | 0.7353 |
| 161.8 | A1 | 0.0022 | 0.009 | -0.0001 | 0.0001 |
| 179.2 | B1 | 0.0416 | 0.001 | 0.0000 | 0.0001 |
| 181.9 | B1 | 0.3575 | 0.245 | 0.0000 | 0.2680 |
| 182.3 | B2 | 0.3666 | 0.243 | 0.0000 | 0.2770 |
| 198.6 | B2 | 0.0029 | 0.028 | 0.0000 | 0.0002 |
| 228.4 | A1 | 0.5779 | 0.474 | -0.8518 | 0.8518 |
| 233.4 | B2 | 0.0032 | 0.006 | 0.0000 | 0.0000 |
| 292.1 | A1 | 0.3579 | 0.604 | 0.3779 | 0.3779 |

Together with the electrons' part, the tensor at zero strain is:

```
-0.002   0.000  -0.059
 0.000   0.000   0.510
 0.003   0.000  -2.197
 0.000   1.924   0.000
 2.039   0.000   0.002
 0.000  -0.001   0.000
```

So r₃₃ is -0.923 from the electrons plus -1.274 from the ions, or -2.197 pm/V. The bound on d gives an error of 0.103, an error of 0.623 Å² in each atom's Raman slopes 0.664, the tests of the frequencies 0.015 and the error of ε∞ 0.026, which is 0.673 in quadrature. A slow field also strains the crystal, which adds a part that isn't included. The light's frequency is taken as zero.

The error bars are numerical, and rounded up. They leave out the functional's own error, which is usually the larger, and all effects of temperature.

## Photoelasticity: polymorph S107 of CsRbAgBrF2

The state of this polymorph that was run is S130.

The modes are from r²SCAN+rVV10, and the response to a field from r²SCAN, in our DFT code.

A strain changes the refractive indices. The photoelastic tensor p is the slope of the inverse of ε∞ against the strain.

The relaxed cell was strained in each of the six ways, in both senses, with the atoms held at their fractional places. The stress in GPa, positive in tension, and the forces in eV/Å are from r²SCAN+rVV10 on a mesh of 7×4×3 k-points. ε∞ is from r²SCAN on a mesh of 5×3×2. Shears are engineering strains, and tensors are listed as xx, yy, zz, yz, xz and xy. Our DFT code returned:

```
strain xx +1%
stress 0.5543 0.3334 0.1306 0.0000 0.0001 0.0000
ε∞ 3.066672 3.123322 2.496282 0.000000 0.000258 0.000000
F1 -0.00063 0.00000 0.01865
F2 0.00000 0.00000 -0.00152
F3 0.00059 0.00000 0.01865
F4 0.00000 0.00000 -0.00152
Br1 -0.02679 0.00000 0.02229
Br2 0.02674 0.00000 0.02229
Rb1 0.00014 0.00000 -0.00707
Rb2 -0.00012 0.00000 -0.00708
Ag1 0.00001 0.00002 -0.00861
Ag2 0.00001 -0.00002 -0.00861
Cs1 0.00002 0.00000 -0.02378
Cs2 0.00002 0.00000 -0.02378

strain xx -1%
stress -0.5854 -0.3633 -0.1410 0.0000 -0.0001 0.0000
ε∞ 3.096370 3.167433 2.518150 0.000000 0.000266 0.000000
F1 0.00061 0.00000 -0.02009
F2 0.00000 0.00000 0.00112
F3 -0.00056 0.00000 -0.02009
F4 0.00000 0.00000 0.00112
Br1 0.02802 0.00000 -0.02391
Br2 -0.02797 0.00000 -0.02391
Rb1 -0.00017 0.00000 0.00793
Rb2 0.00015 0.00000 0.00793
Ag1 -0.00002 -0.00002 0.01017
Ag2 -0.00002 0.00002 0.01017
Cs1 0.00001 0.00000 0.02473
Cs2 0.00001 0.00000 0.02473

strain yy +1%
stress 0.3338 0.5836 0.1371 0.0000 0.0001 0.0000
ε∞ 3.061717 3.132255 2.496285 0.000000 0.000258 0.000000
F1 -0.00046 0.00000 0.01819
F2 0.00000 0.00000 -0.00301
F3 0.00044 0.00000 0.01819
F4 0.00000 0.00000 -0.00301
Br1 -0.02343 0.00000 0.02486
Br2 0.02341 0.00000 0.02488
Rb1 0.00053 0.00000 -0.00720
Rb2 -0.00052 0.00000 -0.00720
Ag1 0.00000 0.00000 -0.01068
Ag2 0.00000 0.00000 -0.01068
Cs1 0.00001 0.00000 -0.02221
Cs2 0.00001 0.00000 -0.02221

strain yy -1%
stress -0.3629 -0.6187 -0.1482 0.0000 -0.0001 0.0000
ε∞ 3.101355 3.158569 2.518158 0.000000 0.000266 0.000000
F1 0.00047 0.00000 -0.01958
F2 0.00000 0.00000 0.00262
F3 -0.00045 0.00000 -0.01958
F4 0.00000 0.00000 0.00262
Br1 0.02666 0.00000 -0.02694
Br2 -0.02663 0.00000 -0.02697
Rb1 -0.00057 0.00000 0.00803
Rb2 0.00056 0.00000 0.00803
Ag1 -0.00001 0.00000 0.01276
Ag2 -0.00001 0.00000 0.01276
Cs1 -0.00001 0.00000 0.02307
Cs2 -0.00001 0.00000 0.02307

strain zz +1%
stress 0.1338 0.1391 0.5906 0.0000 -0.0001 0.0000
ε∞ 3.062855 3.125974 2.489977 0.000000 0.000264 0.000000
F1 0.00046 0.00000 -0.03145
F2 0.00005 0.00000 -0.09697
F3 -0.00040 0.00000 -0.03146
F4 0.00005 0.00000 -0.09697
Br1 -0.01118 0.00000 0.02597
Br2 0.01119 0.00000 0.02600
Rb1 -0.00138 0.00000 0.03363
Rb2 0.00134 0.00000 0.03364
Ag1 -0.00004 -0.00002 0.06731
Ag2 -0.00004 0.00002 0.06731
Cs1 0.00002 0.00000 0.00143
Cs2 0.00002 0.00000 0.00143

strain zz -1%
stress -0.1378 -0.1462 -0.6694 0.0000 0.0002 0.0000
ε∞ 3.099903 3.164459 2.524721 0.000000 0.000260 0.000000
F1 -0.00052 0.00000 0.03846
F2 -0.00006 0.00000 0.11014
F3 0.00046 0.00000 0.03846
F4 -0.00006 0.00000 0.11014
Br1 0.01302 0.00000 -0.02813
Br2 -0.01303 0.00000 -0.02817
Rb1 0.00163 0.00000 -0.03779
Rb2 -0.00158 0.00000 -0.03780
Ag1 0.00005 0.00002 -0.07891
Ag2 0.00005 -0.00002 -0.07891
Cs1 0.00005 0.00000 -0.00384
Cs2 0.00005 0.00000 -0.00384

strain yz +2%
stress -0.0065 -0.0008 -0.0052 0.1660 0.0000 0.0001
ε∞ 3.081484 3.145036 2.507254 0.005809 0.000262 -0.000012
F1 -0.00001 0.02814 -0.00004
F2 -0.00349 0.00703 -0.00022
F3 0.00000 0.02814 -0.00004
F4 0.00349 0.00703 -0.00020
Br1 0.00213 0.04472 0.00067
Br2 -0.00213 0.04478 0.00066
Rb1 0.00003 -0.01773 0.00058
Rb2 -0.00002 -0.01773 0.00058
Ag1 -0.03585 -0.03274 -0.00011
Ag2 0.03586 -0.03274 -0.00007
Cs1 0.00498 -0.02947 -0.00094
Cs2 -0.00491 -0.02947 -0.00094

strain yz -2%
stress -0.0065 -0.0008 -0.0052 -0.1660 0.0000 -0.0001
ε∞ 3.081484 3.145036 2.507254 -0.005809 0.000262 0.000012
F1 -0.00001 -0.02814 -0.00004
F2 0.00349 -0.00703 -0.00020
F3 0.00000 -0.02814 -0.00004
F4 -0.00349 -0.00703 -0.00022
Br1 0.00213 -0.04472 0.00067
Br2 -0.00213 -0.04478 0.00066
Rb1 0.00003 0.01773 0.00058
Rb2 -0.00002 0.01773 0.00058
Ag1 0.03586 0.03274 -0.00007
Ag2 -0.03585 0.03274 -0.00011
Cs1 -0.00491 0.02947 -0.00094
Cs2 0.00498 0.02947 -0.00094

strain xz +2%
stress 0.0018 -0.0074 -0.0053 0.0000 0.1521 0.0000
ε∞ 3.081081 3.145341 2.507199 0.000000 0.005291 0.000000
F1 0.02817 0.00000 0.00208
F2 0.00797 -0.00359 -0.00016
F3 0.02811 0.00000 -0.00205
F4 0.00797 0.00359 -0.00016
Br1 0.03551 0.00000 -0.02293
Br2 0.03325 0.00000 0.02411
Rb1 -0.01767 0.00000 -0.00276
Rb2 -0.01773 0.00000 0.00384
Ag1 -0.02167 -0.03483 -0.00019
Ag2 -0.02167 0.03483 -0.00019
Cs1 -0.03108 0.00621 -0.00084
Cs2 -0.03108 -0.00621 -0.00084

strain xz -2%
stress 0.0013 -0.0078 -0.0046 0.0000 -0.1521 0.0000
ε∞ 3.081083 3.145346 2.507178 0.000000 -0.004767 0.000000
F1 -0.02811 0.00000 -0.00217
F2 -0.00797 0.00359 -0.00036
F3 -0.02817 0.00000 0.00195
F4 -0.00797 -0.00359 -0.00036
Br1 -0.03325 0.00000 0.02408
Br2 -0.03552 0.00000 -0.02295
Rb1 0.01772 0.00000 0.00393
Rb2 0.01767 0.00000 -0.00266
Ag1 0.02167 0.03484 -0.00002
Ag2 0.02167 -0.03484 -0.00002
Cs1 0.03115 -0.00621 -0.00076
Cs2 0.03115 0.00621 -0.00076

strain xy +2%
stress -0.0278 -0.0328 -0.0136 0.0001 0.0000 0.3963
ε∞ 3.080257 3.144012 2.507171 -0.000011 0.000262 -0.019549
F1 -0.00006 0.00151 -0.00244
F2 0.00001 0.00000 -0.01090
F3 0.00006 -0.00153 -0.00244
F4 -0.00001 0.00000 0.00942
Br1 0.00574 -0.06004 -0.00263
Br2 -0.00573 0.06000 -0.00264
Rb1 -0.00012 0.00287 0.00138
Rb2 0.00012 -0.00285 0.00138
Ag1 0.00002 0.00001 -0.01322
Ag2 -0.00003 0.00002 0.01685
Cs1 0.00001 0.00001 0.00772
Cs2 0.00002 0.00001 -0.00257

strain xy -2%
stress -0.0278 -0.0328 -0.0136 -0.0001 0.0000 -0.3963
ε∞ 3.080257 3.144012 2.507171 0.000011 0.000262 0.019549
F1 -0.00006 -0.00151 -0.00244
F2 -0.00001 0.00000 0.00942
F3 0.00006 0.00153 -0.00244
F4 0.00001 0.00000 -0.01090
Br1 0.00574 0.06004 -0.00263
Br2 -0.00573 -0.06000 -0.00264
Rb1 -0.00012 -0.00287 0.00138
Rb2 0.00012 0.00285 0.00138
Ag1 -0.00003 -0.00002 0.01685
Ag2 0.00002 -0.00001 -0.01322
Cs1 0.00002 -0.00001 -0.00257
Cs2 0.00001 -0.00001 0.00772
```

For the strain xx, ε∞ xx has the slope (3.066672 − 3.096370)/0.02 = -1.4849. The slope of the inverse is −ε∞⁻¹ (slope) ε∞⁻¹. Here and for the indices, ε∞ is the unstrained one of the permittivity's run, from a mesh of 5×3×2, whose xx, yy, zz, yz, xz and xy are 3.0989, 3.1531, 2.5090, 0.0000, 0.0003, 0.0000. With the light's pairs xx, yy, zz, yz, xz and xy as rows and the strains as columns, and averaged over the symmetry, p with the atoms held is:

```
 0.155   0.206   0.193   0.000   0.000   0.000
 0.222   0.132   0.194   0.000   0.000   0.000
 0.174   0.174   0.276   0.000   0.000   0.000
 0.000   0.000   0.000  -0.037   0.000   0.000
 0.000   0.000   0.000   0.000  -0.032   0.000
 0.000   0.000   0.000   0.000   0.000   0.100
```

The strain's forces shift the atoms by the inverse of the force constants times those forces, and the Raman tensors turn the shifts into a further change of ε∞, 4π/V times their product. That adds:

```
 0.159   0.128   0.039   0.000   0.000   0.000
 0.037   0.023   0.017   0.000   0.000   0.000
 0.012   0.023   0.018   0.000   0.000   0.000
 0.000   0.000   0.000  -0.001   0.000   0.000
 0.000   0.000   0.000   0.000   0.005   0.000
 0.000   0.000   0.000   0.000   0.000   0.011
```

So the whole tensor is:

```
 0.314   0.335   0.232   0.000   0.000   0.000
 0.258   0.156   0.211   0.000   0.000   0.000
 0.185   0.196   0.294   0.000   0.000   0.000
 0.000   0.000   0.000  -0.037   0.000   0.000
 0.000   0.000   0.000   0.000  -0.027   0.000
 0.000   0.000   0.000   0.000   0.000   0.111
```

The strain xx was repeated from a mesh of 7×4×3, which returned these values of ε∞ for its two senses:

```
3.080723 3.129895 2.498197 0.000000 0.000263 0.000000
3.112289 3.174196 2.520053 0.000000 0.000273 0.000000
```

Its largest entry is p₁₂ = 0.335. The entries with the atoms held miss the crystal's symmetry by up to 0.0000, the tests of the frequencies move the ions' part by up to 0.0019, and the Raman tensors' error by up to 0.0235. That repeat moves its column by up to 0.0097. In quadrature, and rounded up, that is ±0.026. The cutoff and the size of the strains weren't tested.

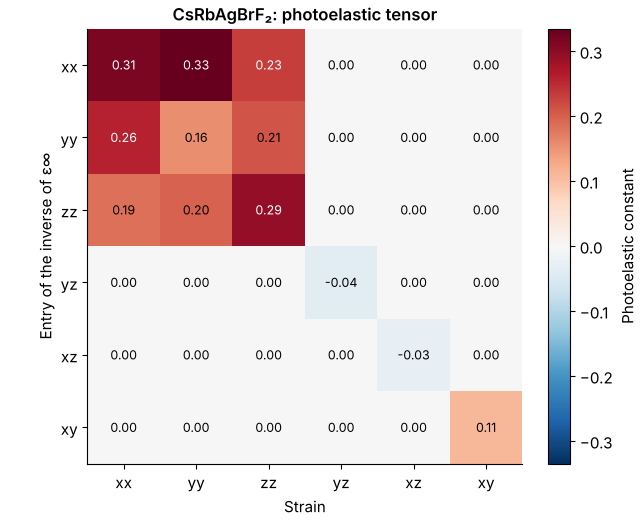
The photoelastic constants of polymorph S107 of CsRbAgBrF2, with the atoms free: the change of each entry of the inverse of ε∞ for each strain.

The same stresses and forces give the elastic constants in GPa, with the atoms free:

```
41.3  20.4  14.3   0.0   0.0   0.0
20.4  46.6  14.6   0.0   0.0   0.0
14.3  14.6  33.5   0.0   0.0   0.0
 0.0   0.0   0.0   3.7   0.0   0.0
 0.0   0.0   0.0   0.0   3.0   0.0
 0.0   0.0   0.0   0.0   0.0  17.9
```

Their inverse gives the strains for a pressure of 1 GPa as -1.2381, -0.9644, -2.0346, 0.0000, 0.0007, 0.0000%. Through p, ε∞ then changes by 0.11361, 0.08941 and 0.06407 along x, y and z, and over 2n that is 0.03227, 0.02518 and 0.02022 in the index for each GPa.

Sound bends light in proportion to n⁶p²/ρv³. The density ρ is 4895 kg/m³, and the speed v of a compression along each axis, taken as √(C/ρ) with that axis's own constant, is 2905, 3086 and 2615 m/s. With the light's polarisation as rows and the sound's direction as columns, the figures in 10⁻¹⁵ s³/kg are:

```
24.41  23.19  18.27
17.44   5.28  15.94
 4.52   4.23  15.63
```

That leaves out the coupling to shear waves along an axis of low symmetry.

The error bars are numerical, and rounded up. They leave out the functional's own error, which is usually the larger, and all effects of temperature.

```
Our DFT code, r²SCAN+rVV10, the stress and forces of a strained cell: 12 atoms (Pma2 at rest), 7×4×3 k-points, 500 eV, 56 s (median of 3 runs) on 16 CPU threads (Intel(R) Xeon(R) Processor)
Our DFT code, r²SCAN, ε∞ of a strained cell: 12 atoms (Pma2 at rest), 5×3×2 k-points, 500 eV, 79 s (median of 12 runs) on 16 CPU threads (Intel(R) Xeon(R) Processor @ 2.30GHz)
Our DFT code, r²SCAN+rVV10, the stress and forces of a strained cell: 12 atoms (Pma2 at rest), 7×4×3 k-points, 500 eV, 60 s (median of 9 runs) on 16 CPU threads (Intel(R) Xeon(R) Processor @ 2.30GHz)
Our DFT code, r²SCAN, ε∞ of a strained cell, from a finer mesh: 12 atoms (Pma2 at rest), 7×4×3 k-points, 500 eV, 173 s (median of 2 runs) on 16 CPU threads (Intel(R) Xeon(R) Processor @ 2.30GHz)
```

## Thermal expansion and heat capacity of polymorph S107

The phonons here are calculated in the learned interatomic potential that was used for the structure search.

A harmonic crystal doesn't expand. A real one does because its frequencies change with strain, so that straining it can lower the phonons' free energy at the cost of some elastic energy. Two routes are taken. The first expands to first order about the static structure, which gives every direction. The second finds the least of the free energy over several volumes, which also gives the bulk modulus against temperature, but it keeps the static shape of the cell at each volume. Neither includes the change of frequency that the phonons' own amplitudes bring.

### Polymorph S107

The structure (Pm, 12 atoms) was taken from DFT and relaxed again in the learned potential, since phonons need a structure at rest in the forces that are used. Its volume went from 25.192 to 25.290 Å³ per atom, a change of 0.4%, and the furthest that an atom moved within the cell was 0.054 Å. The conventional cell is then a = 3.912, b = 7.758 and c = 9.999 Å, with α = 90.0°, β = 90.0° and γ = 90.0°.

The force constants come from moving each of the 12 atoms of the primitive cell by ±0.02 Å along three axes, in a supercell of 192 atoms whose shortest repeat is 18.5 Å. On a mesh of 20×10×8 wave vectors, which avoids Γ, the frequencies reach 9.00 THz and average 3.48 THz. As interpolated, the lowest is imaginary, at 0.47i THz, and the 0.15% of the modes that are imaginary or under 0.1 THz are left out of every sum.

The softest interpolated modes were calculated again in supercells that hold their wave vectors, which are given in the conventional cell's reciprocal axes.

| q | Atoms in the supercell | Lowest mode as interpolated (THz) | Calculated directly (THz) |
| --- | --- | --- | --- |
| (0, 1/5, 0) | 60 | 0.49i | 0.23 |

The mesh's modes are spread as follows, per atom of the crystal. Each mode is divided among the elements by their shares of its kinetic energy.

| Frequency (THz) | All | F | Br | Rb | Ag | Cs |
| --- | --- | --- | --- | --- | --- | --- |
| 0.00 to 0.30 | 0.0071 | 0.0006 | 0.0013 | 0.0011 | 0.0017 | 0.0024 |
| 0.30 to 0.60 | 0.0244 | 0.0016 | 0.0040 | 0.0033 | 0.0081 | 0.0074 |
| 0.60 to 0.90 | 0.1685 | 0.0057 | 0.0190 | 0.0110 | 0.0981 | 0.0347 |
| 0.90 to 1.20 | 0.2155 | 0.0087 | 0.0288 | 0.0154 | 0.0871 | 0.0755 |
| 1.20 to 1.50 | 0.2506 | 0.0138 | 0.0454 | 0.0341 | 0.0822 | 0.0752 |
| 1.50 to 1.80 | 0.2356 | 0.0138 | 0.0434 | 0.0429 | 0.0583 | 0.0773 |
| 1.80 to 2.10 | 0.2136 | 0.0123 | 0.0523 | 0.0575 | 0.0236 | 0.0679 |
| 2.10 to 2.40 | 0.2169 | 0.0108 | 0.0623 | 0.0833 | 0.0117 | 0.0487 |
| 2.40 to 2.70 | 0.0702 | 0.0047 | 0.0070 | 0.0415 | 0.0024 | 0.0145 |
| 2.70 to 3.00 | 0.1557 | 0.0073 | 0.0135 | 0.0843 | 0.0048 | 0.0458 |
| 3.00 to 3.30 | 0.1343 | 0.0038 | 0.0263 | 0.0659 | 0.0109 | 0.0274 |
| 3.30 to 3.60 | 0.0454 | 0.0008 | 0.0258 | 0.0100 | 0.0086 | 0.0003 |
| 3.60 to 3.90 | 0.0479 | 0.0007 | 0.0368 | 0.0014 | 0.0089 | 0.0001 |
| 3.90 to 4.20 | 0.0433 | 0.0005 | 0.0337 | 0.0011 | 0.0079 | 0.0001 |
| 4.20 to 4.50 | 0.0625 | 0.0032 | 0.0329 | 0.0009 | 0.0254 | 0.0001 |
| 4.50 to 4.80 | 0.1731 | 0.0708 | 0.0566 | 0.0016 | 0.0394 | 0.0047 |
| 4.80 to 5.10 | 0.0940 | 0.0855 | 0.0002 | 0.0006 | 0.0002 | 0.0075 |
| 5.10 to 5.40 | 0.1608 | 0.1416 | 0.0032 | 0.0112 | 0.0023 | 0.0024 |
| 5.40 to 5.70 | 0.1468 | 0.1296 | 0.0027 | 0.0113 | 0.0015 | 0.0016 |
| 5.70 to 6.00 | 0.0878 | 0.0785 | 0.0007 | 0.0074 | 0.0003 | 0.0009 |
| 6.00 to 6.30 | 0.0650 | 0.0597 | 0.0004 | 0.0036 | 0.0002 | 0.0010 |
| 6.30 to 6.60 | 0.0704 | 0.0657 | 0.0005 | 0.0028 | 0.0003 | 0.0011 |
| 6.60 to 6.90 | 0.0813 | 0.0763 | 0.0006 | 0.0031 | 0.0003 | 0.0009 |
| 6.90 to 7.20 | 0.0504 | 0.0460 | 0.0005 | 0.0028 | 0.0004 | 0.0007 |
| 7.20 to 7.50 | 0.0079 | 0.0070 | 0.0001 | 0.0007 | 0.0001 | 0.0001 |
| 7.50 to 7.80 | 0.0183 | 0.0166 | 0.0001 | 0.0000 | 0.0017 | 0.0000 |
| 7.80 to 8.10 | 0.0800 | 0.0725 | 0.0005 | 0.0001 | 0.0069 | 0.0001 |
| 8.10 to 8.40 | 0.0299 | 0.0270 | 0.0002 | 0.0002 | 0.0024 | 0.0001 |
| 8.40 to 8.70 | 0.0218 | 0.0195 | 0.0001 | 0.0002 | 0.0018 | 0.0001 |
| 8.70 to 9.00 | 0.0167 | 0.0149 | 0.0001 | 0.0001 | 0.0015 | 0.0001 |

#### Heat capacity and entropy

With x = hν/kT, a mode adds k·x²eˣ/(eˣ − 1)² to the heat capacity, k[x/(eˣ − 1) − ln(1 − e⁻ˣ)] to the entropy, and hν/2 + kT ln(1 − e⁻ˣ) to the free energy. These are averaged over the mesh, and given per atom. The mean square frequency is 16.84 THz², which corresponds to a Debye temperature of (h/k)·√(5⟨ν²⟩/3) = 254 K.

| T (K) | Free energy (meV) | Energy (meV) | Entropy (k) | Cv (k) | Cv (J/(g K)) |
| --- | --- | --- | --- | --- | --- |
| 0 | 21.59 | 21.59 | 0.0000 | 0.0000 | 0.0000 |
| 30 | 21.09 | 22.58 | 0.5750 | 0.9464 | 0.1063 |
| 40 | 20.46 | 23.53 | 0.8912 | 1.2565 | 0.1411 |
| 50 | 19.56 | 24.73 | 1.2003 | 1.5163 | 0.1703 |
| 75 | 16.18 | 28.56 | 1.9141 | 2.0024 | 0.2249 |
| 100 | 11.37 | 33.23 | 2.5359 | 2.3112 | 0.2596 |
| 125 | 5.32 | 38.43 | 3.0742 | 2.5060 | 0.2815 |
| 150 | −1.82 | 43.98 | 3.5430 | 2.6322 | 0.2957 |
| 200 | −18.83 | 55.66 | 4.3225 | 2.7761 | 0.3118 |
| 250 | −38.85 | 67.80 | 4.9507 | 2.8501 | 0.3201 |
| 300 | −61.34 | 80.18 | 5.4744 | 2.8925 | 0.3249 |
| 350 | −85.92 | 92.70 | 5.9224 | 2.9189 | 0.3279 |
| 400 | −112.30 | 105.32 | 6.3134 | 2.9364 | 0.3298 |
| 450 | −140.26 | 118.00 | 6.6600 | 2.9485 | 0.3312 |
| 500 | −169.64 | 130.72 | 6.9711 | 2.9573 | 0.3322 |
| 600 | −232.11 | 156.26 | 7.5114 | 2.9688 | 0.3335 |
| 700 | −298.86 | 181.88 | 7.9696 | 2.9758 | 0.3342 |
| 800 | −369.29 | 207.54 | 8.3673 | 2.9804 | 0.3348 |
| 900 | −442.94 | 233.24 | 8.7185 | 2.9835 | 0.3351 |
| 1000 | −519.45 | 258.96 | 9.0330 | 2.9858 | 0.3354 |

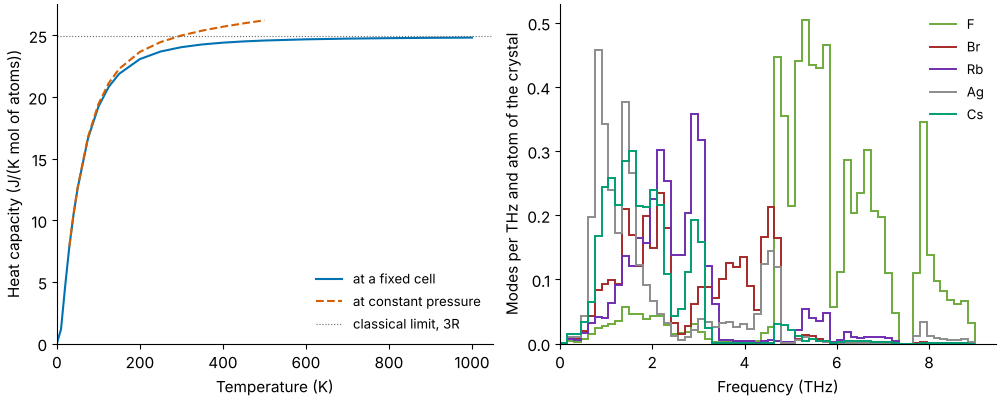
The lattice's heat capacity in S107 (left), and the density of the phonons from which it comes, divided among the elements by their shares of each mode's kinetic energy (right). The curve at constant pressure ends before the strain from warming passes 1.7% in the mean or 3% in one direction.

#### Stiffness

The cell was strained by ±0.6% in each of the six Voigt directions, with shears as engineering strains, and its atoms were relaxed each time. x, y and z are the Cartesian axes in which the conventional cell's unit vectors are a = (0.996, 0.000, 0.084), b = (0.000, 1.000, 0.000), c = (−0.084, 0.000, 0.996). Stresses are in GPa, and positive in tension.

| Strain | xx | yy | zz | yz | xz | xy | Energy (meV/atom) | Largest shift (Å) |
| --- | --- | --- | --- | --- | --- | --- | --- | --- |
| +xx | 0.225 | 0.097 | 0.078 | 0.000 | 0.011 | 0.000 | 0.108 | 0.019 |
| −xx | −0.237 | −0.103 | −0.080 | 0.000 | −0.012 | 0.000 | 0.112 | 0.019 |
| +yy | 0.097 | 0.265 | 0.077 | 0.000 | 0.002 | 0.000 | 0.126 | 0.016 |
| −yy | −0.104 | −0.276 | −0.080 | 0.000 | −0.002 | 0.000 | 0.130 | 0.016 |
| +zz | 0.077 | 0.077 | 0.189 | 0.000 | −0.008 | 0.000 | 0.090 | 0.008 |
| −zz | −0.080 | −0.080 | −0.196 | 0.000 | 0.008 | 0.000 | 0.092 | 0.009 |
| +yz | −0.001 | −0.001 | −0.001 | 0.020 | 0.000 | 0.007 | 0.009 | 0.014 |
| −yz | −0.001 | −0.001 | −0.001 | −0.020 | 0.000 | −0.007 | 0.009 | 0.014 |
| +xz | 0.011 | 0.001 | −0.010 | 0.000 | 0.009 | 0.000 | 0.004 | 0.017 |
| −xz | −0.014 | −0.003 | 0.009 | 0.000 | −0.009 | 0.000 | 0.004 | 0.017 |
| +xy | −0.001 | −0.002 | −0.001 | 0.007 | 0.000 | 0.098 | 0.047 | 0.004 |
| −xy | −0.001 | −0.002 | −0.001 | −0.007 | 0.000 | −0.098 | 0.047 | 0.004 |

Each column of the stiffness is the difference between two such stresses over 0.012. So C₁₁ = (0.225 − (−0.237))/0.012 = 38.5 GPa. Making the matrix symmetric and giving it the relaxed structure's symmetry changes no entry by more than 0.2 GPa.

| C (GPa) | xx | yy | zz | yz | xz | xy |
| --- | --- | --- | --- | --- | --- | --- |
| xx | 38.5 | 16.7 | 13.1 | 0.0 | 2.0 | 0.0 |
| yy | 16.7 | 45.0 | 13.1 | 0.0 | 0.3 | 0.0 |
| zz | 13.1 | 13.1 | 32.1 | 0.0 | −1.4 | 0.0 |
| yz | 0.0 | 0.0 | 0.0 | 3.3 | 0.0 | 1.1 |
| xz | 2.0 | 0.3 | −1.4 | 0.0 | 1.4 | 0.0 |
| xy | 0.0 | 0.0 | 0.0 | 1.1 | 0.0 | 16.4 |

Its least eigenvalue is 1.2 GPa, so it resists every strain. Its inverse is the compliance S, and one over the sum of S's upper left nine entries is the static bulk modulus under even pressure, 21.8 GPa.

#### Grüneisen parameters

The force constants were calculated again in each of the twelve strained cells. A mode with eigenvector e and angular frequency ω then has γᵢ = −⟨e|∂D/∂εᵢ|e⟩/(2ω²) = −∂ln ω/∂εᵢ, where D is the dynamical matrix, and its volume parameter is the mean of γ along x, y and z. The optical modes at Γ are these. Each tensor is given the relaxed structure's symmetry, since a supercell can have less. Modes within 0.005 THz share their mean. No separate long-range electric term is added to the phonons, so the splitting of longitudinal from transverse optical modes is missing at Γ and rough near it.

| Mode | THz | Mostly | γ xx | γ yy | γ zz | γ volume |
| --- | --- | --- | --- | --- | --- | --- |
| 4 | 0.55 | Cs 51% | −0.37 | 2.56 | 0.49 | 0.89 |
| 5 | 0.56 | Ag 65% | 12.78 | 8.71 | 1.49 | 7.66 |
| 6 | 0.70 | Ag 36% | 9.20 | 7.95 | 3.80 | 6.98 |
| 7 | 1.12 | Rb 54% | 0.57 | 2.51 | 0.06 | 1.05 |
| 8 | 1.13 | Rb 60% | −0.63 | −3.01 | 0.07 | −1.19 |
| 9 | 1.25 | Cs 91% | 1.86 | 1.99 | 1.78 | 1.87 |
| 10 | 1.28 | Ag 51% | 4.66 | 4.58 | 1.45 | 3.57 |
| 11 | 1.52 | Br 44% | −1.15 | 0.13 | 0.67 | −0.12 |
| 12 | 1.54 | Ag 76% | 0.57 | 0.24 | 0.35 | 0.38 |
| 13 | 1.56 | Cs 99% | 2.13 | 2.05 | 3.06 | 2.42 |
| 14 | 1.66 | Br 66% | 0.66 | −0.44 | 2.50 | 0.91 |
| 15 | 1.87 | Br 64% | 0.36 | 1.27 | 3.69 | 1.77 |
| 16 | 2.17 | Rb 44% | 0.15 | 0.32 | 2.96 | 1.14 |
| 17 | 2.19 | Rb 99% | 2.76 | 3.42 | 1.02 | 2.40 |
| 18 | 2.99 | Br 52% | −0.93 | 0.29 | −0.24 | −0.30 |
| 19 | 3.04 | Rb 65% | 0.11 | 0.12 | 1.95 | 0.72 |
| 20 | 3.21 | Cs 79% | 0.89 | 1.80 | 1.33 | 1.34 |
| 21 | 3.41 | Rb 90% | 2.01 | 2.15 | 0.37 | 1.51 |
| 22 | 4.13 | Ag 49% | −1.49 | −0.97 | 0.03 | −0.81 |
| 23 | 4.38 | Br 86% | 0.43 | 1.01 | 0.11 | 0.52 |
| 24 | 4.38 | Ag 56% | −1.52 | −0.16 | 0.10 | −0.53 |
| 25 | 4.67 | F 87% | 2.32 | 1.52 | 1.91 | 1.92 |
| 26 | 4.72 | F 87% | 1.38 | 2.39 | 1.91 | 1.89 |
| 27 | 4.78 | F 100% | 0.99 | 2.03 | 2.03 | 1.68 |
| 28 | 5.13 | F 97% | 2.45 | 3.12 | 1.30 | 2.29 |
| 29 | 5.28 | F 82% | 2.77 | 2.87 | 1.09 | 2.24 |
| 30 | 5.28 | F 81% | 2.77 | 2.87 | 1.09 | 2.24 |
| 31 | 5.80 | F 87% | 1.56 | 1.54 | 2.35 | 1.82 |
| 32 | 6.72 | F 89% | 1.07 | 1.13 | 1.91 | 1.37 |
| 33 | 6.73 | F 97% | 1.22 | 0.95 | 0.87 | 1.01 |
| 34 | 6.95 | F 98% | 1.69 | 1.32 | 1.02 | 1.34 |
| 35 | 7.87 | F 91% | 0.78 | 0.67 | 0.55 | 0.66 |
| 36 | 8.80 | F 90% | 0.83 | 0.82 | 0.22 | 0.62 |

Over the whole mesh, with the branches numbered by frequency at each wave vector:

| Branch | Range (THz) | Mean γ | Its standard deviation | Heat capacity at 300 K (k) | Mostly |
| --- | --- | --- | --- | --- | --- |
| 1 | 0.47i to 0.93 | 1.61 | 2.01 | 0.949 | Ag 47% |
| 2 | 0.08 to 1.02 | 2.98 | 1.96 | 0.994 | Ag 63% |
| 3 | 0.26 to 1.15 | 2.40 | 2.10 | 0.998 | Ag 50% |
| 4 | 0.58 to 1.27 | 2.18 | 1.45 | 0.998 | Ag 42% |
| 5 | 0.63 to 1.47 | 1.94 | 0.79 | 0.997 | Ag 39% |
| 6 | 0.79 to 1.53 | 1.91 | 0.54 | 0.996 | Cs 35% |
| 7 | 1.04 to 1.67 | 1.55 | 0.46 | 0.996 | Cs 33% |
| 8 | 1.12 to 1.74 | 1.46 | 0.73 | 0.996 | Ag 31% |
| 9 | 1.16 to 1.86 | 1.29 | 0.57 | 0.995 | Cs 35% |
| 10 | 1.30 to 1.89 | 1.00 | 0.60 | 0.994 | Cs 30% |
| 11 | 1.44 to 2.08 | 0.96 | 0.64 | 0.993 | Cs 32% |
| 12 | 1.51 to 2.19 | 1.13 | 0.51 | 0.992 | Cs 48% |
| 13 | 1.55 to 2.29 | 1.33 | 0.48 | 0.991 | Cs 35% |
| 14 | 1.66 to 2.32 | 1.57 | 0.49 | 0.991 | Br 42% |
| 15 | 1.78 to 2.43 | 1.56 | 0.40 | 0.990 | Br 44% |
| 16 | 1.98 to 2.49 | 1.26 | 0.49 | 0.989 | Rb 44% |
| 17 | 2.14 to 2.85 | 1.18 | 0.63 | 0.987 | Rb 62% |
| 18 | 2.58 to 3.05 | 0.97 | 0.38 | 0.983 | Rb 56% |
| 19 | 2.77 to 3.11 | 0.91 | 0.80 | 0.982 | Rb 45% |
| 20 | 2.85 to 3.23 | 1.12 | 0.57 | 0.980 | Rb 59% |
| 21 | 3.12 to 3.75 | 0.25 | 0.78 | 0.976 | Br 52% |
| 22 | 3.48 to 4.18 | 0.21 | 0.42 | 0.968 | Br 77% |
| 23 | 4.25 to 4.63 | −0.19 | 0.24 | 0.959 | Br 53% |
| 24 | 4.43 to 4.74 | −0.03 | 0.35 | 0.955 | Br 51% |
| 25 | 4.68 to 4.92 | 1.71 | 0.35 | 0.952 | F 87% |
| 26 | 4.76 to 5.15 | 1.78 | 0.05 | 0.949 | F 92% |
| 27 | 4.78 to 5.39 | 2.14 | 0.15 | 0.944 | F 89% |
| 28 | 5.13 to 5.50 | 2.01 | 0.20 | 0.941 | F 87% |
| 29 | 5.28 to 5.72 | 1.89 | 0.20 | 0.938 | F 89% |
| 30 | 5.31 to 5.80 | 1.86 | 0.14 | 0.935 | F 88% |
| 31 | 5.69 to 6.64 | 1.57 | 0.25 | 0.928 | F 90% |
| 32 | 5.96 to 6.71 | 1.31 | 0.18 | 0.918 | F 93% |
| 33 | 6.27 to 7.18 | 1.31 | 0.12 | 0.911 | F 94% |
| 34 | 6.48 to 7.27 | 1.31 | 0.07 | 0.904 | F 92% |
| 35 | 7.77 to 8.49 | 0.69 | 0.02 | 0.876 | F 90% |
| 36 | 7.83 to 9.00 | 0.63 | 0.03 | 0.864 | F 90% |

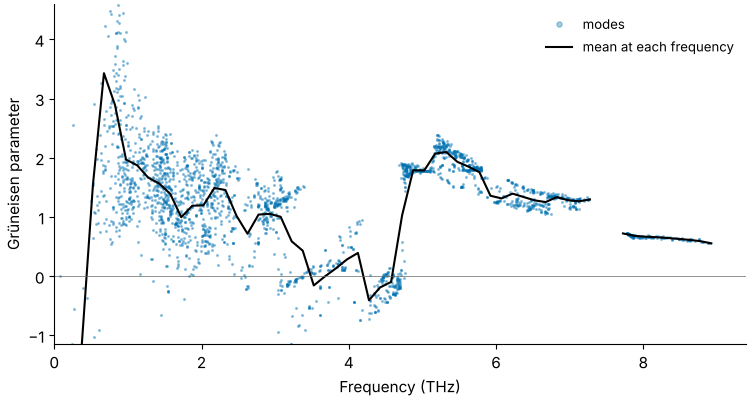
The volume Grüneisen parameters of 2,500 modes of S107 picked at random from the mesh, of which 30 lie outside the plot. A positive one softens as the crystal swells. Modes with a negative one hold 8.1% of the heat capacity at 300 K.

#### Expansion to first order

Warming at a fixed cell builds up a thermal pressure, positive in compression, whose slope with temperature is Σ c·γᵢ/V over the modes, where c is a mode's heat capacity. Letting the cell yield turns that into α = S·Σ c·γ/V. At 300 K, Cv = 2.8925 k per atom and V = 25.290 Å³ per atom, so Cv/V = 1.5791 MPa/K.

| Direction | γ, weighted by heat capacity | Thermal pressure's slope (MPa/K) | α (10⁻⁶/K) |
| --- | --- | --- | --- |
| xx | 1.422 | 2.246 | 34.50 |
| yy | 1.495 | 2.361 | 30.65 |
| zz | 1.168 | 1.845 | 30.90 |
| yz | 0.000 | 0.000 | 0.00 |
| xz | 0.021 | 0.034 | 0.61 |
| xy | 0.000 | 0.000 | 0.00 |

The first three add up to a volume coefficient of 96.1×10⁻⁶/K, and the shears are engineering strains. The tensor's principal values are 30.7, 30.9, 34.5×10⁻⁶/K. Zero-point motion alone swells the static cell by 0.76% in volume. The heat capacity at constant pressure adds T·V·α·C·α, which is 0.1137 k per atom at 300 K.

| T (K) | γ = αBV/Cv | α along a (10⁻⁶/K) | along b | along c | α volume | Volume over the static one (%) | Cp (J/(K mol of atoms)) |
| --- | --- | --- | --- | --- | --- | --- | --- |
| 30 | 1.592 | 16.46 | 11.72 | 9.61 | 37.80 | 0.805 | 7.884 |
| 40 | 1.503 | 19.54 | 14.50 | 13.35 | 47.39 | 0.848 | 10.479 |
| 50 | 1.449 | 21.88 | 16.93 | 16.31 | 55.12 | 0.899 | 12.659 |
| 75 | 1.385 | 26.24 | 21.73 | 21.61 | 69.58 | 1.056 | 16.774 |
| 100 | 1.359 | 29.08 | 24.86 | 24.89 | 78.82 | 1.243 | 19.429 |
| 125 | 1.346 | 30.90 | 26.82 | 26.92 | 84.64 | 1.447 | 21.142 |
| 150 | 1.339 | 32.08 | 28.08 | 28.23 | 88.39 | 1.664 | 22.286 |
| 200 | 1.330 | 33.43 | 29.51 | 29.70 | 92.64 | 2.118 | 23.668 |
| 250 | 1.326 | 34.12 | 30.24 | 30.45 | 94.81 | 2.587 | 24.464 |
| 300 | 1.324 | 34.52 | 30.65 | 30.88 | 96.06 | 3.064 | 24.995 |
| 350 | 1.322 | 34.77 | 30.91 | 31.14 | 96.83 | 3.547 | 25.390 |
| 400 | 1.321 | 34.93 | 31.08 | 31.32 | 97.34 | 4.032 | 25.708 |
| 450 | 1.321 | 35.05 | 31.20 | 31.44 | 97.69 | 4.520 | 25.982 |
| 500 | 1.320 | 35.13 | 31.29 | 31.53 | 97.95 | 5.009 | 26.226 |

Under 30 K the mesh is too coarse for the few modes that count. By 600 K the strain from warming has passed 1.7% in the mean or 3% in one direction, and a theory of first order gives no value.

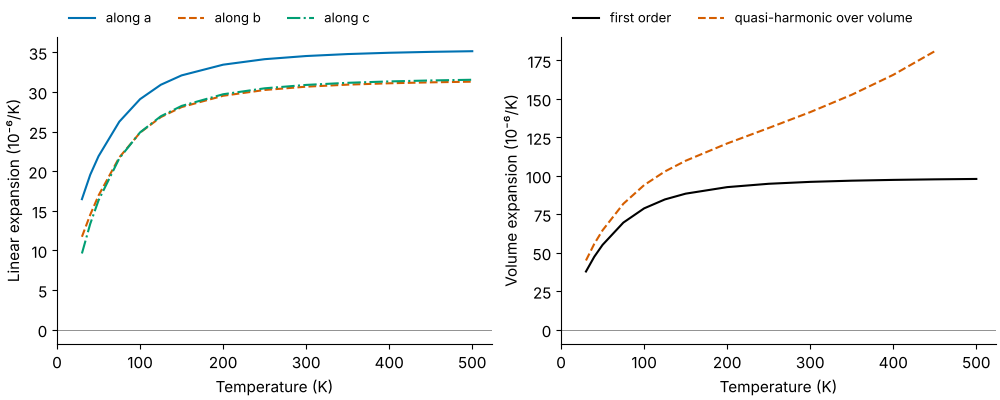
The coefficients of thermal expansion of S107, along the conventional cell's axes to first order (left) and of its volume (right). The first-order curves end before the strain from warming passes 1.7% in the mean or 3% in one direction. The quasi-harmonic curve ends where its least free energy leaves the volumes in the fit, or at 1,000 K.

#### The quasi-harmonic approximation over volume

At each of these volumes the cell's shape and the atoms were relaxed in the static potential, and the phonons were calculated again. Energies are in meV per atom, the static one being measured from the static minimum.

| Change (%) | Volume (Å³/atom) | Static energy | Static pressure (GPa) | Lowest mode (THz) | Mean (THz) | Phonons' free energy at 0 K | 300 K | 600 K | 900 K | In the fit |
| --- | --- | --- | --- | --- | --- | --- | --- | --- | --- | --- |
| −3.5 | 24.405 | 2.27 | 0.854 | 0.49i | 3.634 | 22.55 | −57.54 | −224.67 | −431.82 | yes |
| −2.0 | 24.784 | 0.72 | 0.464 | 0.48i | 3.567 | 22.13 | −59.18 | −227.88 | −436.62 | yes |
| −1.0 | 25.037 | 0.18 | 0.224 | 0.48i | 3.523 | 21.86 | −60.23 | −229.93 | −439.68 | yes |
| 0.0 | 25.290 | 0.00 | 0.000 | 0.48i | 3.480 | 21.59 | −61.35 | −232.12 | −442.95 | yes |
| 1.0 | 25.543 | 0.17 | −0.211 | 0.47i | 3.438 | 21.33 | −62.41 | −234.19 | −446.04 | yes |
| 2.0 | 25.796 | 0.66 | −0.407 | 0.46i | 3.396 | 21.07 | −63.56 | −236.45 | −449.42 | yes |
| 3.5 | 26.175 | 1.94 | −0.676 | 0.46i | 3.337 | 20.70 | −65.23 | −239.73 | −454.34 | yes |
| 5.0 | 26.555 | 3.83 | −0.915 | 0.46i | 3.278 | 20.34 | −66.98 | −243.18 | −459.49 | yes |
| 7.0 | 27.060 | 7.16 | −1.183 | 0.46i | 3.204 | 19.88 | −69.33 | −247.76 | −466.32 | yes |
| 9.5 | 27.693 | 12.38 | −1.486 | 0.41i | 3.140 | 19.48 | −70.06 | −249.16 | −468.40 | no |

Modes that are imaginary or under 0.1 THz are left out of the sums, and take their entropy with them. So the fit uses the longest run of volumes round the static one in which a real lowest mode keeps a third of its frequency, the share that is left out changes by under 0.05%, the cell relaxed, and the results lie on smooth curves.

The static energy is fitted by a third-order Birch–Murnaghan curve, which gives the calculated pressures within 0.02 GPa, and the phonons' free energy by a parabola, which misses it at 300 K by at most 0.024 meV per atom. Their sum F is least at the equilibrium volume. There B = V·∂²F/∂V², α = (∂s/∂V)/B with s the entropy, and Cp = Cv + T·V·B·α².

| T (K) | Volume (Å³/atom) | B (GPa) | α volume (10⁻⁶/K) | The same to first order | Cp (J/(K mol of atoms)) |
| --- | --- | --- | --- | --- | --- |
| 0 | 25.4843 | 21.1 | 0.0 | 0.0 | 0.000 |
| 50 | 25.5281 | 20.6 | 64.6 | 55.1 | 12.787 |
| 75 | 25.5752 | 20.3 | 81.8 | 69.6 | 16.937 |
| 100 | 25.6317 | 19.9 | 93.9 | 78.8 | 19.618 |
| 125 | 25.6954 | 19.4 | 102.8 | 84.6 | 21.356 |
| 150 | 25.7638 | 19.0 | 109.8 | 88.4 | 22.531 |
| 200 | 25.9132 | 18.1 | 121.0 | 92.6 | 24.004 |
| 250 | 26.0765 | 17.2 | 131.1 | 94.8 | 24.939 |
| 300 | 26.2550 | 16.3 | 141.4 | 96.1 | 25.663 |
| 350 | 26.4482 | 15.3 | 152.7 | 96.8 | 26.320 |
| 400 | 26.6593 | 14.3 | 165.6 | 97.3 | 26.989 |
| 450 | 26.8910 | 13.3 | 181.0 | 97.7 | 27.729 |

By 500 K the least free energy has left the volumes in the fit, and no value is given.

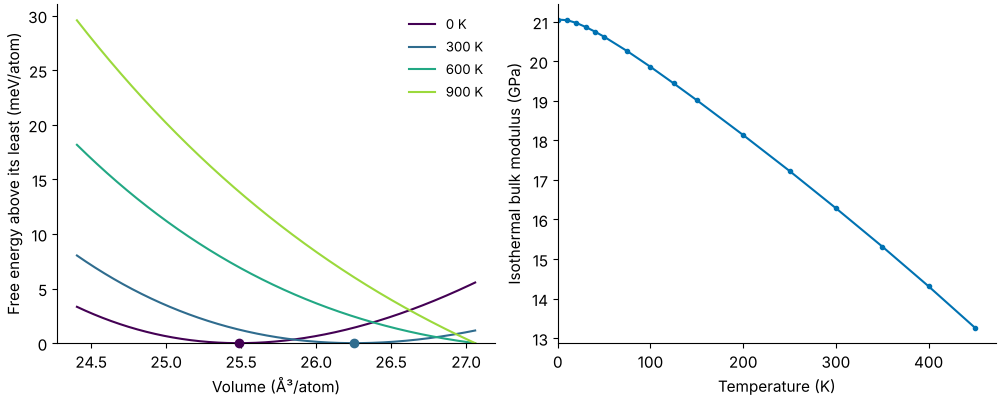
The fitted quasi-harmonic free energy of S107 against volume, each curve measured from its own lowest value, with a dot on each minimum that lies inside the range (left). The bulk modulus is the curvature at the minimum (right).

#### Error bars

The first-order calculation was repeated with a supercell of 96 atoms, a mesh of 14×8×6 and strains of ±1.0%. Its lowest mode is 0.17 THz. At 300 K the two runs give the following.

| Run | α along a (10⁻⁶/K) | along b | along c | α volume | γ = αBV/Cv | Static B (GPa) | Cp (J/(K mol of atoms)) | Entropy (J/(K mol of atoms)) |
| --- | --- | --- | --- | --- | --- | --- | --- | --- |
| Main | 34.52 | 30.65 | 30.88 | 96.06 | 1.32 | 21.76 | 24.99 | 45.52 |
| Repeated | 40.81 | 33.27 | 26.28 | 100.36 | 1.38 | 21.75 | 25.15 | 45.66 |

The fit over volume was repeated without an outer volume.

| Fit | B (GPa) | α volume (10⁻⁶/K) |
| --- | --- | --- |
| All volumes | 16.28 | 141.39 |
| Without the smallest | 16.11 | 143.11 |
| Without the largest | 16.58 | 138.97 |

The potential was tested against r²SCAN+rVV10 in a cell of 24 atoms of S107, at rest and with every atom moved at random by about 0.06 Å along each axis, one way and then the opposite way. The part of the forces that changes sign is harmonic, and the part that keeps its sign is anharmonic.

| Part | DFT's rms force (eV/Å) | The potential's over DFT's, by least squares | Rms miss |
| --- | --- | --- | --- |
| Harmonic | 0.1996 | 0.97 | 4% |
| Anharmonic | 0.0419 | 0.99 | 8% |

Scaling each set of constants to match DFT gives a further row. The expansion goes as the cubic constants over the square of the harmonic ones, γ as their plain ratio, B as the harmonic ones, and the entropy as −1.5R times their logarithm.

| Value | Source | Arithmetic | Change |
| --- | --- | --- | --- |
| Volume expansion, first order (10⁻⁶/K) | supercell, mesh and strain | 100.36 − 96.06 | 4.30 |
| Volume expansion, first order (10⁻⁶/K) | the two theories | 141.39 − 96.06 | 45.33 |
| Volume expansion, first order (10⁻⁶/K) | the potential against DFT | 96.06 × (0.97²/0.99 − 1) | −4.76 |
| Volume expansion, quasi-harmonic over volume (10⁻⁶/K) | the two theories | 96.06 − 141.39 | −45.33 |
| Volume expansion, quasi-harmonic over volume (10⁻⁶/K) | the fit's range | 138.97 − 141.39 | −2.42 |
| Volume expansion, quasi-harmonic over volume (10⁻⁶/K) | the potential against DFT | 141.39 × (0.97²/0.99 − 1) | −7.01 |
| Grüneisen parameter, αBV/Cv | supercell, mesh and strain | 1.38 − 1.32 | 0.06 |
| Grüneisen parameter, αBV/Cv | the two theories | 45.33 × 0.0138, which is BV/Cv in 10⁶ K | 0.63 |
| Grüneisen parameter, αBV/Cv | the potential against DFT | 1.32 × (0.97/0.99 − 1) | −0.03 |
| Cp (J/(K mol of atoms)) | supercell, mesh and strain | 25.15 − 24.99 | 0.16 |
| Cp (J/(K mol of atoms)) | the expansion's bar | 2 × 45.78/96.06 × 0.95, which is Cp − Cv | 0.91 |
| Vibrational entropy (J/(K mol of atoms)) | supercell, mesh and strain | 45.66 − 45.52 | 0.14 |
| Vibrational entropy (J/(K mol of atoms)) | the potential against DFT | 1.5R × ln 0.97 | −0.38 |
| Static bulk modulus (GPa) | supercell, mesh and strain | 21.75 − 21.76 | −0.01 |
| Static bulk modulus (GPa) | the potential against DFT | 21.76 × (1/0.97 − 1) | 0.67 |
| Bulk modulus, quasi-harmonic over volume (GPa) | the fit's range | 16.58 − 16.28 | 0.30 |
| Bulk modulus, quasi-harmonic over volume (GPa) | the potential against DFT | 16.28 × (1/0.97 − 1) | 0.50 |

A value's bar is the root of the sum of the squares of its changes, and at least one in the last place that is printed.

### The polymorph's values

| At 300 K | Value | Error bar | The bar covers |
| --- | --- | --- | --- |
| Volume expansion, first order (10⁻⁶/K) | 96.1 | ±45.8 | supercell, mesh and strain; the two theories; the potential against DFT |
| Volume expansion, quasi-harmonic over volume (10⁻⁶/K) | 141.4 | ±45.9 | the two theories; the fit's range; the potential against DFT |
| Grüneisen parameter, αBV/Cv | 1.32 | ±0.63 | supercell, mesh and strain; the two theories; the potential against DFT |
| Cp (J/(K mol of atoms)) | 24.99 | ±0.92 | supercell, mesh and strain; the expansion's bar |
| Vibrational entropy (J/(K mol of atoms)) | 45.52 | ±0.40 | supercell, mesh and strain; the potential against DFT |
| Static bulk modulus (GPa) | 21.8 | ±0.7 | supercell, mesh and strain; the potential against DFT |
| Bulk modulus, quasi-harmonic over volume (GPa) | 16.3 | ±0.6 | the fit's range; the potential against DFT |
| Cp (J/(g K)) | 0.338 | ±0.012 | supercell, mesh and strain; the expansion's bar |
| Debye temperature of the hot limit, from the mean square frequency (K) | 254 | not calculated | nothing |

The linear expansion of S107 at 300 K, to first order and in 10⁻⁶/K, is:

| Run | Along a | Along b | Along c | Least principal value | Middle | Greatest |
| --- | --- | --- | --- | --- | --- | --- |
| Main | 34.5 | 30.7 | 30.9 | 30.7 | 30.9 | 34.5 |
| Repeated with other settings | 40.8 | 33.3 | 26.3 | 26.3 | 33.3 | 40.8 |

As a test, six supercells were drawn from the harmonic phonons' own distribution of displacements, with zero-point motion. This is the rms force that the harmonic constants miss in them, as a share of the whole, at the first of 100, 300 and 600 K where it passes 40%. A large share need not shift an element's mean frequency much.

| T (K) | All atoms of S107 | F | Br | Rb | Ag | Cs |
| --- | --- | --- | --- | --- | --- | --- |
| 300 | 46% | 44% | 48% | 40% | 55% | 41% |

No bar covers anharmonicity beyond the quasi-harmonic level or the functional's error. The test against DFT enters only as overall ratios of the forces in a fixed cell, and strains nothing, so the potential's error can be far over these bars, most of all in the bulk modulus. The two runs' linear values differ by over half of their range, so the anisotropy isn't resolved. With the force constants interpolated between the supercell's own wave vectors, S107 has imaginary modes down to 0.50i THz, which are left out of any sum that meets them. At q = (0, 1/5, 0) in the conventional cell's reciprocal axes, interpolation gives 0.49i THz, and a supercell that holds that wave vector gives 0.23 THz. So that mode is an artefact of the interpolation. False softness tends to overstate the atoms' thermal motion, and makes other values that hang on the lowest modes less sure. In S107 46% of the rms force at 300 K isn't harmonic, so its values at that temperature and above are rough. No separate long-range electric term is added to the phonons, so the splitting of longitudinal from transverse optical modes is missing at Γ and rough near it. Values above room temperature assume that the phase survives.

## Inelastic neutron scattering of polymorph S107

The phonons here are calculated in the learned interatomic potential that was used for the structure search.

A neutron that creates a phonon loses that phonon's energy, so the scattering at each momentum transfer Q maps the spectrum. For one mode of angular frequency ω and eigenvector e, the strength is |Σ b·exp(−Q·U·Q/2)·(Q·e)/√m|²·(n + 1)·ħ/(2ω). Σ runs over the primitive cell's N atoms, b is the natural element's coherent scattering length in pymatgen's table, U the atom's mean square displacement, m its mass and n the mode's occupation. The dynamical matrix is taken at Q with the atoms' positions in its phases, so e already holds the phase factor through which the atoms interfere. S(Q, E) is the sum of the strengths in an energy bin, averaged over the directions of Q, and divided by N and by the bin's width. Modes under 0.1 THz are left out.

### Polymorph S107

The phonons are the learned potential's, from a supercell of 192 atoms. In each of 40 shells of Q, 0.25 1/Å thick, 100 vectors were drawn at random. The table gives S(Q, E) in thousandths of fm² per meV and atom, averaged over ranges of Q in 1/Å. Empty rows are skipped. Below the optical modes the scattering comes from few of the vectors, and is the least sure. Warming fills the low modes, but its thermal factor also weakens every one-phonon line, so the warm spectrum can lie under the cold one at high energies.

| Energy (meV) | 20 K, Q 0 to 2 | 20 K, Q 2 to 4 | 20 K, Q 4 to 6 | 20 K, Q 6 to 8 | 20 K, Q 8 to 10 | 300 K, Q 2 to 10 |
| --- | --- | --- | --- | --- | --- | --- |
| 0.0 to 1.0 | 1.1 | 6.9 | 47.2 | 65.1 | 144.0 | 209.7 |
| 1.0 to 1.9 | 3.2 | 41.6 | 91.4 | 97.0 | 226.1 | 365.4 |
| 1.9 to 2.9 | 6.2 | 81.9 | 193.3 | 338.2 | 464.8 | 595.2 |
| 2.9 to 3.9 | 13.1 | 150.5 | 323.1 | 624.7 | 863.0 | 787.1 |
| 3.9 to 4.8 | 9.5 | 110.6 | 287.0 | 451.8 | 720.1 | 600.6 |
| 4.8 to 5.8 | 6.0 | 98.4 | 223.9 | 401.9 | 596.5 | 496.8 |
| 5.8 to 6.8 | 10.3 | 119.3 | 309.1 | 538.4 | 762.6 | 561.8 |
| 6.8 to 7.7 | 4.8 | 74.7 | 164.4 | 328.7 | 456.7 | 319.5 |
| 7.7 to 8.7 | 5.6 | 72.9 | 166.6 | 310.2 | 423.1 | 281.6 |
| 8.7 to 9.7 | 8.4 | 66.6 | 183.6 | 334.5 | 474.8 | 279.8 |
| 9.7 to 10.6 | 2.0 | 26.7 | 71.0 | 116.9 | 162.5 | 102.8 |
| 10.6 to 11.6 | 1.8 | 19.9 | 51.3 | 96.0 | 140.6 | 74.7 |
| 11.6 to 12.6 | 5.1 | 41.3 | 111.1 | 200.2 | 274.1 | 139.3 |
| 12.6 to 13.5 | 4.0 | 25.8 | 68.8 | 115.2 | 167.7 | 81.4 |
| 13.5 to 14.5 | 1.6 | 10.4 | 26.0 | 49.3 | 74.4 | 29.5 |
| 14.5 to 15.5 | 1.1 | 7.0 | 17.0 | 34.8 | 44.9 | 17.2 |
| 15.5 to 16.5 | 1.8 | 11.0 | 24.0 | 46.0 | 64.0 | 23.4 |
| 16.5 to 17.4 | 0.9 | 5.5 | 13.7 | 24.2 | 45.8 | 13.1 |
| 17.4 to 18.4 | 1.8 | 7.4 | 16.9 | 31.7 | 55.3 | 15.3 |
| 18.4 to 19.4 | 4.2 | 16.4 | 47.8 | 82.9 | 120.0 | 38.0 |
| 19.4 to 20.3 | 11.5 | 67.8 | 154.1 | 242.6 | 358.1 | 127.1 |
| 20.3 to 21.3 | 5.3 | 29.3 | 75.9 | 111.6 | 159.1 | 58.1 |
| 21.3 to 22.3 | 12.0 | 63.9 | 141.8 | 257.0 | 362.5 | 136.9 |
| 22.3 to 23.2 | 8.1 | 48.9 | 117.7 | 187.5 | 272.0 | 98.6 |
| 23.2 to 24.2 | 9.0 | 46.1 | 119.8 | 213.7 | 274.2 | 97.0 |
| 24.2 to 25.2 | 1.2 | 7.3 | 22.1 | 42.8 | 46.4 | 16.5 |
| 25.2 to 26.1 | 2.9 | 18.8 | 50.8 | 89.4 | 119.9 | 36.4 |
| 26.1 to 27.1 | 3.9 | 22.6 | 57.5 | 100.1 | 131.5 | 40.8 |
| 27.1 to 28.1 | 4.4 | 21.3 | 64.5 | 96.1 | 126.8 | 41.3 |
| 28.1 to 29.0 | 2.8 | 17.5 | 43.6 | 70.7 | 104.5 | 31.0 |
| 29.0 to 30.0 | 2.0 | 11.1 | 27.7 | 45.0 | 57.9 | 18.0 |
| 30.0 to 31.0 | 0.1 | 0.4 | 1.1 | 2.8 | 2.0 | 0.8 |
| 31.9 to 32.9 | 3.2 | 20.4 | 56.8 | 103.4 | 134.0 | 35.8 |
| 32.9 to 33.9 | 1.8 | 9.5 | 24.5 | 35.4 | 55.4 | 14.4 |
| 33.9 to 34.8 | 1.0 | 6.8 | 15.3 | 25.9 | 33.5 | 9.2 |
| 34.8 to 35.8 | 0.6 | 4.7 | 14.1 | 23.3 | 33.3 | 8.0 |
| 35.8 to 36.8 | 0.6 | 4.4 | 9.5 | 19.2 | 25.8 | 6.4 |
| 36.8 to 37.7 | 0.2 | 0.5 | 3.2 | 3.1 | 8.2 | 1.5 |

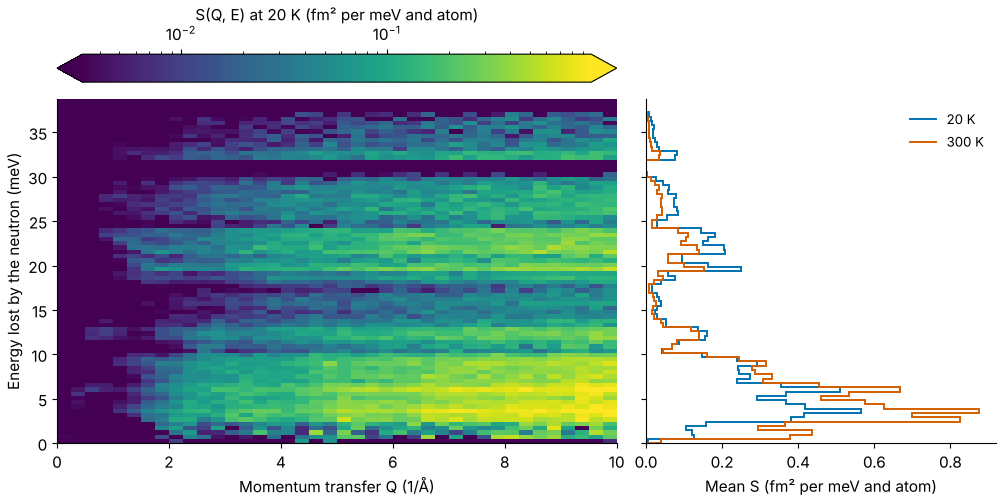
The coherent one-phonon scattering by a powder of S107 at 20 K (left, on a logarithmic scale), and its mean over Q from 2 to 10 1/Å at two temperatures (right). The speckle comes from sampling 100 vectors in each shell of Q.

These are the peaks of the mean spectrum at 20 K. A peak is a bin, 0.48 meV wide, that stands over three combined standard errors above the dip between it and any higher one. The search starts after the first bin that lies wholly above 0.1 THz, and at most the ten highest are listed.

| Energy (meV) | THz | S (fm² per meV and atom) | Standard error of S over ten batches of directions |
| --- | --- | --- | --- |
| 3.6 | 0.88 | 0.5652 | ±0.0228 |
| 6.0 | 1.46 | 0.5101 | ±0.0163 |
| 9.0 | 2.16 | 0.2920 | ±0.0104 |
| 12.3 | 2.98 | 0.1592 | ±0.0067 |
| 18.6 | 4.50 | 0.0771 | ±0.0022 |
| 19.6 | 4.74 | 0.2491 | ±0.0086 |
| 21.5 | 5.21 | 0.2083 | ±0.0083 |
| 23.5 | 5.67 | 0.1822 | ±0.0082 |
| 25.9 | 6.26 | 0.0834 | ±0.0061 |
| 32.7 | 7.90 | 0.0808 | ±0.0026 |

### Limits

As a test, six supercells were drawn from the harmonic phonons' own distribution of displacements, with zero-point motion. This is the rms force that the harmonic constants miss in them, as a share of the whole, at the first of 100, 300 and 600 K where it passes 40%. A large share need not shift an element's mean frequency much.

| T (K) | All atoms of S107 | F | Br | Rb | Ag | Cs |
| --- | --- | --- | --- | --- | --- | --- |
| 300 | 46% | 44% | 48% | 40% | 55% | 41% |

The bars cover the sampling alone. Incoherent scattering, absorption, scattering by several phonons and the modes' widths are left out, as is which Q and E an instrument can reach. With the force constants interpolated between the supercell's own wave vectors, S107 has imaginary modes down to 0.50i THz, which are left out of any sum that meets them. At q = (0, 1/5, 0) in the conventional cell's reciprocal axes, interpolation gives 0.49i THz, and a supercell that holds that wave vector gives 0.23 THz. So that mode is an artefact of the interpolation. False softness tends to overstate the atoms' thermal motion, and makes other values that hang on the lowest modes less sure. In S107 46% of the rms force at 300 K isn't harmonic, so its values at that temperature and above are rough. No separate long-range electric term is added to the phonons, so the splitting of longitudinal from transverse optical modes is missing at Γ and rough near it.

## Local structure and the atoms' vibrations of polymorph S107

The phonons here are calculated in the learned interatomic potential that was used for the structure search.

Total scattering and X-ray absorption fine structure see distances between atoms, blurred by vibration. Neighbours tend to move together, so the blur is less than their separate motions would give. For two atoms joined by the unit vector d, the mean square relative displacement is σ² = d·U₁·d + d·U₂·d − 2⟨(d·u₁)(d·u₂)⟩, where U is an atom's own mean square displacement and the last term is summed over all the phonons with their phases.

### Polymorph S107

The phonons are the learned potential's, from a supercell of 192 atoms and a mesh of 20×10×8 wave vectors. Distances are those of its static structure, with no thermal expansion.

#### Near contacts

Each row is a set of contacts that symmetry makes equal, in the first shell of its two elements. Two elements are listed if their shortest distance is within 1.25 times the larger of their nearest-neighbour distances. A shell ends at the widest gap in their distances that begins within 1.35 times the shortest. σ² is in Å². The last column is the share of the two atoms' separate motion at 300 K that their moving together removes.

| Pair | Length (Å) | In the primitive cell | σ² at 20 K | σ² at 100 K | σ² at 200 K | σ² at 300 K | σ² at 450 K | σ² at 600 K | Correlation |
| --- | --- | --- | --- | --- | --- | --- | --- | --- | --- |
| Rb–F | 2.637 | 2 | 0.0054 | 0.0063 | 0.0092 | 0.0128 | 0.0185 | 0.0244 | 78% |
| Rb–F | 2.788 | 4 | 0.0065 | 0.0086 | 0.0138 | 0.0197 | 0.0288 | 0.0381 | 54% |
| Rb–F | 2.789 | 4 | 0.0065 | 0.0086 | 0.0138 | 0.0197 | 0.0288 | 0.0380 | 56% |
| Ag–F | 2.268 | 2 | 0.0041 | 0.0045 | 0.0060 | 0.0081 | 0.0115 | 0.0150 | 88% |
| Cs–F | 2.882 | 4 | 0.0063 | 0.0086 | 0.0139 | 0.0199 | 0.0292 | 0.0386 | 63% |
| Cs–F | 2.891 | 4 | 0.0063 | 0.0087 | 0.0142 | 0.0204 | 0.0299 | 0.0395 | 61% |
| Ag–Br | 2.655 | 4 | 0.0028 | 0.0041 | 0.0071 | 0.0103 | 0.0151 | 0.0201 | 82% |
| Ag–Br | 3.132 | 4 | 0.0086 | 0.0276 | 0.0540 | 0.0806 | 0.1207 | 0.1608 | 17% |

Where a shell is narrow, a measurement sees its thermal σ² and the static variance of its lengths added together. By kind, and split at any gap of over 0.2 Å, these are:

| Pair | Contacts in the primitive cell | Mean length (Å) | Static variance (Å²) | Thermal σ² at 20 K (Å²) | At 300 K | Range of lengths (Å) | Range of σ² at 300 K |
| --- | --- | --- | --- | --- | --- | --- | --- |
| Rb–F | 10 | 2.758 | 0.0037 | 0.0063 | 0.0183 | 2.637 to 2.789 | 0.0128 to 0.0197 |
| Ag–F | 2 | 2.268 | 0.0000 | 0.0041 | 0.0081 | 2.268 to 2.268 | 0.0081 to 0.0081 |
| Cs–F | 8 | 2.886 | 0.0000 | 0.0063 | 0.0201 | 2.882 to 2.891 | 0.0199 to 0.0204 |
| Ag–Br from 2.65 Å | 4 | 2.655 | 0.0000 | 0.0028 | 0.0103 | 2.655 to 2.655 | 0.0103 to 0.0103 |
| Ag–Br from 3.13 Å | 4 | 3.132 | 0.0000 | 0.0086 | 0.0806 | 3.132 to 3.132 | 0.0806 to 0.0806 |

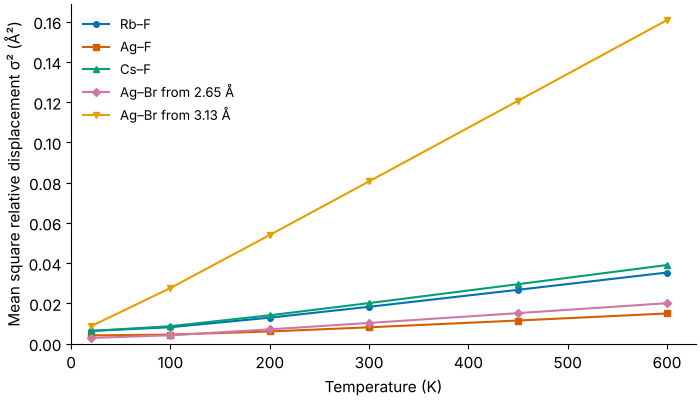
The mean σ² of each kind of near contact in S107. A stiff bond has a small value that rises slowly.

#### Pair distribution

Every pair within 13.5 Å adds a Gaussian of variance σ² at its distance. With ρᵢⱼ(r) the pairs of two elements per Å and per atom, each counted from both of its atoms, ρ the atoms per Å³ and w an element's weight, G(r) = Σ wᵢ·wⱼ·ρᵢⱼ(r)/(⟨w⟩²·r) − 4πr·ρ. Here ρ = 1/25.290. For X-rays w is taken as the atomic number, and for neutrons it is the natural element's scattering length in pymatgen's table. At 300 K, in 1/Å²:

| r (Å) | X-rays | neutrons |
| --- | --- | --- |
| 1.20 | −0.60 | −0.60 |
| 1.30 | −0.65 | −0.65 |
| 1.40 | −0.70 | −0.70 |
| 1.50 | −0.75 | −0.75 |
| 1.60 | −0.80 | −0.80 |
| 1.70 | −0.84 | −0.84 |
| 1.80 | −0.89 | −0.89 |
| 1.90 | −0.94 | −0.94 |
| 2.00 | −0.99 | −0.99 |
| 2.10 | −0.99 | −0.93 |
| 2.20 | −0.88 | −0.63 |
| 2.30 | −0.88 | −0.58 |
| 2.40 | −0.98 | −0.84 |
| 2.50 | −0.51 | −0.37 |
| 2.60 | 0.63 | 0.98 |
| 2.70 | 1.03 | 1.87 |
| 2.80 | 0.45 | 1.70 |
| 2.90 | −0.05 | 0.99 |
| 3.00 | −0.46 | 0.01 |
| 3.10 | −0.80 | −0.76 |
| 3.20 | −0.98 | −1.10 |
| 3.30 | −0.99 | −1.17 |
| 3.40 | −0.82 | −1.05 |
| 3.50 | −0.36 | −0.70 |
| 3.60 | 0.53 | −0.02 |
| 3.70 | 1.87 | 1.02 |
| 3.80 | 3.21 | 2.13 |
| 3.90 | 3.65 | 2.67 |
| 4.00 | 2.83 | 2.32 |
| 4.10 | 1.47 | 1.43 |
| 4.20 | 0.48 | 0.62 |
| 4.30 | 0.06 | 0.14 |
| 4.40 | −0.14 | −0.12 |
| 4.50 | −0.42 | −0.36 |
| 4.60 | −0.86 | −0.67 |
| 4.70 | −1.30 | −1.00 |
| 4.80 | −1.58 | −1.26 |
| 4.90 | −1.62 | −1.37 |
| 5.00 | −1.44 | −1.31 |
| 5.10 | −1.11 | −1.12 |
| 5.20 | −0.63 | −0.76 |
| 5.30 | 0.01 | −0.26 |
| 5.40 | 0.61 | 0.22 |
| 5.50 | 0.79 | 0.36 |
| 5.60 | 0.38 | 0.08 |
| 5.70 | −0.30 | −0.36 |
| 5.80 | −0.79 | −0.54 |
| 5.90 | −0.91 | −0.29 |
| 6.00 | −0.73 | 0.26 |
| 6.10 | −0.44 | 0.78 |
| 6.20 | −0.19 | 0.94 |
| 6.30 | −0.02 | 0.69 |
| 6.40 | 0.15 | 0.31 |
| 6.50 | 0.41 | 0.13 |
| 6.60 | 0.75 | 0.23 |
| 6.70 | 1.08 | 0.48 |
| 6.80 | 1.29 | 0.68 |
| 6.90 | 1.36 | 0.70 |
| 7.00 | 1.26 | 0.55 |
| 7.10 | 0.97 | 0.26 |
| 7.20 | 0.48 | −0.07 |
| 7.30 | −0.07 | −0.38 |
| 7.40 | −0.52 | −0.60 |
| 7.50 | −0.72 | −0.68 |
| 7.60 | −0.68 | −0.64 |
| 7.70 | −0.56 | −0.59 |
| 7.80 | −0.60 | −0.62 |
| 7.90 | −0.85 | −0.72 |
| 8.00 | −1.13 | −0.75 |

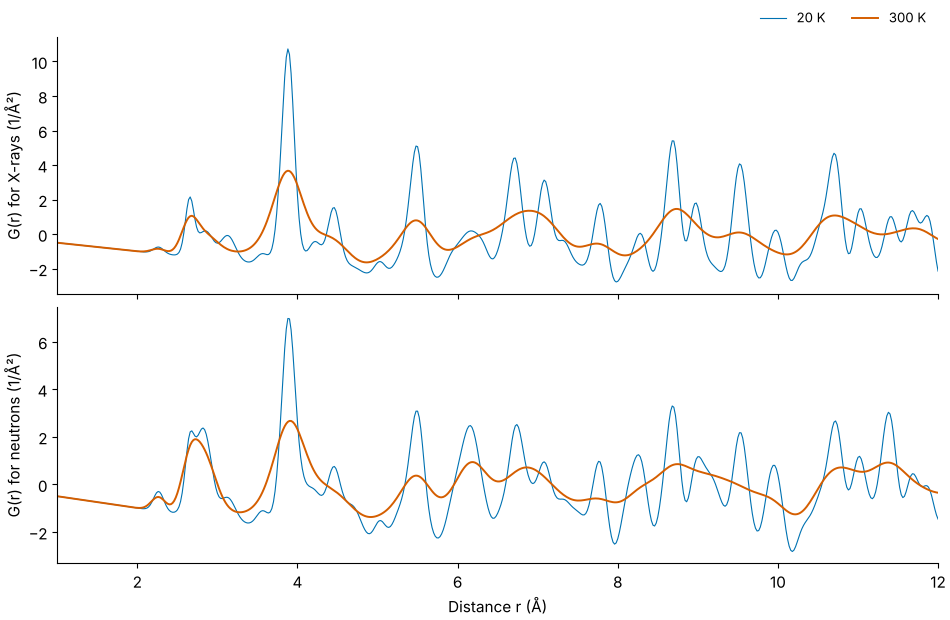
The reduced pair distribution function of S107 at 20 and 300 K, weighted for X-rays and for neutrons. The peaks' widths come from harmonic vibration alone, with no instrument's blur.

#### Kinetic energies and isotopes

An atom's kinetic energy K is half of its share of every mode's energy, and its mean force constant is its mass times its mean square angular frequency. K exceeds the classical 3kT/2 by an amount that, when hot, goes as the force constant over the mass, so among one element's sites the stiffest draws the heavy isotopes most. Modes too soft to count elsewhere are given their classical energy here. For a nominal isotope one unit heavier than the element's mean mass m, whether or not it has one, ln β = (K/kT − 3/2)/(m + 1), to first order in the mass. For the first site below at 300 K that is (41.337/25.852 − 1.5)/(19.00 + 1) = 4.95×10⁻³. Between two phases at equilibrium the difference of their 1000 ln β is the vibrational part of the fractionation, per thousand. In the heaviest elements the nucleus's size matters more.

| Element | Atoms | Nearest neighbour (Å) | K at 20 K (meV) | K at 300 K | K at 600 K | Force constant (N/m) | 1000 ln β at 300 K | At 600 K |
| --- | --- | --- | --- | --- | --- | --- | --- | --- |
| F | 2 | 2.637 | 16.890 | 41.337 | 78.850 | 39 | 4.95 | 1.25 |
| F | 2 | 2.268 | 18.826 | 42.013 | 79.198 | 50 | 6.26 | 1.59 |
| Br | 2 | 2.655 | 8.777 | 39.559 | 77.948 | 50 | 0.37 | 0.09 |
| Rb | 2 | 2.637 | 8.249 | 39.465 | 77.901 | 47 | 0.31 | 0.08 |
| Ag | 2 | 2.268 | 6.857 | 39.365 | 77.852 | 51 | 0.21 | 0.05 |
| Cs | 2 | 2.882 | 6.189 | 39.161 | 77.748 | 41 | 0.11 | 0.03 |

### Limits

As a test, six supercells were drawn from the harmonic phonons' own distribution of displacements, with zero-point motion. This is the rms force that the harmonic constants miss in them, as a share of the whole, at the first of 100, 300 and 600 K where it passes 40%. A large share need not shift an element's mean frequency much.

| T (K) | All atoms of S107 | F | Br | Rb | Ag | Cs |
| --- | --- | --- | --- | --- | --- | --- |
| 300 | 46% | 44% | 48% | 40% | 55% | 41% |

The motion is harmonic, so the peaks are symmetric. These values have no error bar of their own. With the force constants interpolated between the supercell's own wave vectors, S107 has imaginary modes down to 0.50i THz, which are left out of any sum that meets them. At q = (0, 1/5, 0) in the conventional cell's reciprocal axes, interpolation gives 0.49i THz, and a supercell that holds that wave vector gives 0.23 THz. So that mode is an artefact of the interpolation. False softness tends to overstate the atoms' thermal motion, and makes other values that hang on the lowest modes less sure. In S107 46% of the rms force at 300 K isn't harmonic, so its values at that temperature and above are rough. No separate long-range electric term is added to the phonons, so the splitting of longitudinal from transverse optical modes is missing at Γ and rough near it.

## Optical properties of CsRbAgBrF2 in polymorph S107

It is one ordered structure, in space group Pm.

#### Set-up

The cell has 12 atoms, and these vectors in Å, which fix the axes x, y and z and all fractional coordinates: a₁ = (3.8950, 0.0000, 0.3253); a₂ = (0.0000, 7.7683, 0.0000); a₃ = (-0.8377, 0.0000, 9.9211). The ground state is that of r²SCAN+rVV10 in VASP, at 600 eV on a 6×3×3 mesh, with 116 valence electrons.

```
       N       E                     dE             d eps       ncg     rms          rms(c)
DAV:   1    -0.184173356357E+03   -0.18417E+03   -0.58489E+00  4352   0.211E+01    0.947E+00
DAV:   2    -0.184009082595E+03    0.16427E+00   -0.11100E+00  4504   0.889E+00    0.847E+00
DAV:   3    -0.183880516837E+03    0.12857E+00   -0.41551E-01  4952   0.544E+00    0.406E+00
DAV:   4    -0.183884833845E+03   -0.43170E-02   -0.73258E-02  4416   0.209E+00    0.114E+00
DAV:   5    -0.183869781305E+03    0.15053E-01   -0.16597E-02  5360   0.998E-01    0.230E+00
DAV:   6    -0.183857685853E+03    0.12095E-01   -0.12762E-02  4960   0.139E+00    0.472E-01
DAV:   7    -0.183851974296E+03    0.57116E-02   -0.10963E-02  4632   0.879E-01    0.192E+00
DAV:   8    -0.183851967896E+03    0.64003E-05   -0.30547E-03  4856   0.420E-01    0.115E+00
DAV:   9    -0.183851777387E+03    0.19051E-03   -0.17965E-03  4472   0.234E-01    0.402E-01
DAV:  10    -0.183851799937E+03   -0.22550E-04   -0.56340E-04  5232   0.161E-01    0.100E+00
DAV:  11    -0.183851787952E+03    0.11985E-04   -0.51533E-05  4216   0.548E-02    0.655E-01
DAV:  12    -0.183851784275E+03    0.36772E-05   -0.11406E-04  4616   0.949E-02    0.514E-02
DAV:  13    -0.183851782667E+03    0.16079E-05   -0.17728E-05  3000   0.304E-02
   1 F= -.18385178E+03 E0= -.18385178E+03  d E =-.152904E-23
```

Its density was then held while many empty bands were found on other meshes. ε₂ is the sum of the squared dipoles of all the vertical transitions at each energy, integrated by tetrahedra, and ε₁ follows from it by the Kramers–Kronig relation. This treats electrons and holes as independent, so it has no excitons, no local fields and no transitions that need a phonon. These are the optical run's main settings.

```
ENCUT = 600
NBANDS = 157
ISMEAR = -5
SIGMA = 0.03
METAGGA = R2SCAN
LUSE_VDW = True
BPARAM = 11.95
CPARAM = 0.0093
ICHARG = 11
LOPTICS = True
OMEGAMAX = 120
NEDOS = 12001
CSHIFT = 1e-06
```

#### Convergence

On the 10×5×4 mesh VASP's real part begins with the static tensor:

```
  frequency dependent      REAL DIELECTRIC FUNCTION (independent particle, no local field effects) density-density
     E(ev)        X           Y           Z          XY          YZ          ZX
    0.000000    3.130780    3.187574    2.767367    0.000000    0.000000    0.030711
```

On the 13×7×5 mesh VASP's real part begins with the static tensor:

```
  frequency dependent      REAL DIELECTRIC FUNCTION (independent particle, no local field effects) density-density
     E(ev)        X           Y           Z          XY          YZ          ZX
    0.000000    3.143056    3.193525    2.773013    0.000000    0.000000    0.031215
```

| Mesh | Distinct points | Bands | Complete to (eV) | Least direct gap (eV) | ε₁(0) along x | Along y | Along z | Mean |
| --- | --- | --- | --- | --- | --- | --- | --- | --- |
| 10×5×4 | 66 | 160 | 25.04 | 2.479 | 3.131 | 3.188 | 2.767 | 3.029 |
| 13×7×5 | 132 | 160 | 25.14 | 2.479 | 3.143 | 3.193 | 2.773 | 3.037 |

A run is complete up to its top band's lowest level, measured from the valence top. VASP rounds the number of bands up to suit its processors, so two meshes can have unlike numbers. The finer mesh is the one used from here on. As a check, the static limit was also summed directly from the dipoles at the mesh's points, as ε = 1 + (8π e²/V) Σ w r²/ΔE, where r² is the squared dipole as a mean over x, y and z, with e² = 14.400 eV Å, V = 302.31 Å³ and w each point's weight with its spins. That gives 3.034, against 3.037 from VASP. Up to 23 eV, where both runs are complete, this sum is 2.962 on the coarser mesh and 2.962 on the finer. The table shows how this sum and the oscillator strengths build up with the transitions' energy.

| Up to (eV) | ε₁(0) so far | Electrons' worth of strength |
| --- | --- | --- |
| 3 | 1.003 | 0.00 |
| 4 | 1.090 | 0.27 |
| 5 | 1.254 | 1.01 |
| 6 | 1.365 | 1.73 |
| 7 | 1.547 | 3.44 |
| 8 | 1.766 | 6.13 |
| 9 | 1.948 | 9.00 |
| 10 | 2.075 | 11.49 |
| 12 | 2.287 | 17.02 |
| 14 | 2.510 | 25.34 |
| 16 | 2.663 | 32.92 |
| 18 | 2.790 | 40.85 |
| 20 | 2.877 | 47.73 |
| 22 | 2.942 | 54.02 |
| 24 | 2.981 | 58.58 |
| 26 | 3.009 | 62.32 |
| 28 | 3.024 | 64.80 |
| 30 | 3.029 | 65.59 |
| all | 3.034 | 67.94 |

A complete set of bands would give about the cell's 116 electrons, so 48 are missing, all in transitions above 25.14 eV. One electron's strength at the energy ΔE adds (4π e² ħ²/mV)/ΔE² = 4.56 eV²/ΔE² to the static permittivity. So the permittivity here is too low, by at most 48 × 4.56/25.14² = 0.35, and by less as far as those transitions lie higher.

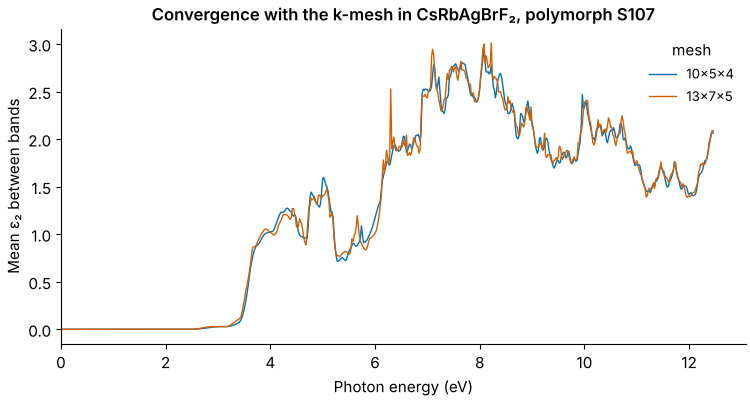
The mean ε₂ of transitions between bands on each k-mesh, as calculated, with no shift and no further smoothing.

#### The gap

The band edges were sought on the finer mesh and in a further run at the held density, at Γ and at the band edges' own points. These are VASP's levels in eV round the gap, where the edges and the least direct gap lie.

```
 k-point     2 :       0.0000    0.0000    0.5000
  band No.  band energies     occupation
     57       0.2426      2.00000
     58       0.9622      2.00000
     59       3.6112      0.00000
     60       5.9885      0.00000
 k-point     1 :       0.0000    0.0000    0.0000
  band No.  band energies     occupation
     57       0.2870      2.00000
     58       0.9581      2.00000
     59       3.4373      0.00000
     60       6.0091      0.00000
```

So r²SCAN+rVV10 has the valence top at (0, 0, 0.5) and the conduction bottom at Γ, and its gap is 3.4373 − 0.9622 = 2.475 eV. The least direct gap is 2.479 eV, at Γ.

A semilocal functional tends to make gaps too narrow, so the levels were calculated again in the hybrid HSE06. A gap needs fewer k-points than a spectrum does. It was run at 500 eV on a 4×2×2 mesh, with the band edges' own points added at no weight where the mesh lacks them. r²SCAN was run first with the same settings and no rVV10, to give the starting orbitals and a gap to compare with.

```
 k-point     7 :       0.0000    0.0000    0.5000
  band No.  band energies     occupation
     57       0.2586      2.00000
     58       0.9799      2.00000
     59       3.6691      0.00000
     60       6.0503      0.00000
 k-point     1 :       0.0000    0.0000    0.0000
  band No.  band energies     occupation
     57       0.3015      2.00000
     58       0.9759      2.00000
     59       3.5039      0.00000
     60       6.0701      0.00000
```

Its gap is 3.5039 − 0.9799 = 2.524 eV, and its least direct gap among these few points 2.528 eV. The hybrid then took these settings and cycles.

```
ENCUT = 500
NBANDS = 68
GGA = PE
LHFCALC = True
HFSCREEN = 0.20787
PRECFOCK = Fast
```

```
       N       E                     dE             d eps       ncg     rms          rms(c)
DAV:   1    -0.507268782621E+02   -0.50727E+02   -0.12561E+00  1976   0.959E+00    0.172E+01
DAV:   2    -0.507509360840E+02   -0.24058E-01   -0.18868E-01  2628   0.293E+00    0.151E+01
DAV:   3    -0.507511834069E+02   -0.24732E-03   -0.12035E-02  2592   0.873E-01    0.119E+01
DAV:   4    -0.507504501188E+02    0.73329E-03   -0.42394E-03  2000   0.513E-01    0.909E+00
DAV:   5    -0.507501729033E+02    0.27722E-03   -0.93771E-04  1400   0.267E-01    0.694E+00
DAV:   6    -0.507500729587E+02    0.99945E-04   -0.72670E-04  1312   0.174E-01    0.528E+00
DAV:   7    -0.507500415220E+02    0.31437E-04   -0.23362E-04  1036   0.152E-01
   1 F= -.50750042E+02 E0= -.50750042E+02  d E =-.212143E-32
```

These are its levels at every point that was run.

```
 k-point     1 :       0.0000    0.0000    0.0000
  band No.  band energies     occupation
     57      -0.4875      2.00000
     58       0.3984      2.00000
     59       3.7215      0.00000
     60       6.4642      0.00000
 k-point     2 :       0.2500    0.0000    0.0000
  band No.  band energies     occupation
     57      -0.1409      2.00000
     58      -0.1159      2.00000
     59       5.0324      0.00000
     60       5.9483      0.00000
 k-point     3 :       0.5000    0.0000    0.0000
  band No.  band energies     occupation
     57      -0.3331      2.00000
     58       0.2676      2.00000
     59       4.7514      0.00000
     60       6.4699      0.00000
 k-point     4 :       0.0000    0.5000    0.0000
  band No.  band energies     occupation
     57      -0.0791      2.00000
     58      -0.0770      2.00000
     59       5.1087      0.00000
     60       5.1139      0.00000
 k-point     5 :       0.2500    0.5000    0.0000
  band No.  band energies     occupation
     57      -0.5449      2.00000
     58      -0.5437      2.00000
     59       5.8326      0.00000
     60       5.8348      0.00000
 k-point     6 :       0.5000    0.5000    0.0000
  band No.  band energies     occupation
     57      -0.1201      2.00000
     58      -0.1180      2.00000
     59       5.6142      0.00000
     60       5.6151      0.00000
 k-point     7 :       0.0000    0.0000    0.5000
  band No.  band energies     occupation
     57      -0.5404      2.00000
     58       0.4020      2.00000
     59       3.8912      0.00000
     60       6.4156      0.00000
 k-point     8 :       0.2500    0.0000    0.5000
  band No.  band energies     occupation
     57      -0.1479      2.00000
     58      -0.1133      2.00000
     59       5.1419      0.00000
     60       6.0063      0.00000
 k-point     9 :       0.5000    0.0000    0.5000
  band No.  band energies     occupation
     57      -0.3671      2.00000
     58       0.2762      2.00000
     59       4.8192      0.00000
     60       6.4431      0.00000
 k-point    10 :       0.0000    0.5000    0.5000
  band No.  band energies     occupation
     57      -0.0774      2.00000
     58      -0.0753      2.00000
     59       5.2162      0.00000
     60       5.2216      0.00000
 k-point    11 :       0.2500    0.5000    0.5000
  band No.  band energies     occupation
     57      -0.5534      2.00000
     58      -0.5518      2.00000
     59       5.9403      0.00000
     60       5.9436      0.00000
 k-point    12 :       0.5000    0.5000    0.5000
  band No.  band energies     occupation
     57      -0.1234      2.00000
     58      -0.1211      2.00000
     59       5.6786      0.00000
     60       5.6788      0.00000
```

The valence top lies at (0, 0, 0.5) and the conduction bottom at Γ, so the gap is 3.7215 − 0.4020 = 3.319 eV. Among these points the least direct gap is 3.323 eV, at Γ. At the same settings the hybrid thus changes the gap by +0.796 eV. Those settings, with no rVV10, a lower cutoff and fewer points, take the gap from r²SCAN+rVV10's 2.475 to 2.524 eV, which no error bar here covers. Against the gap of the spectrum's own bands, HSE06's lies 3.3195 − 2.4751 = 0.8444 eV higher. Moving all their empty levels up by that puts their least direct gap at 2.479 + 0.844 = 3.32 eV.

For an error bar both were run again on a 3×2×1 mesh. First r²SCAN, then HSE06:

```
 k-point     5 :       0.0000    0.0000    0.5000
  band No.  band energies     occupation
     57       0.2481      2.00000
     58       0.9746      2.00000
     59       3.6629      0.00000
     60       6.0412      0.00000
 k-point     1 :       0.0000    0.0000    0.0000
  band No.  band energies     occupation
     57       0.2922      2.00000
     58       0.9707      2.00000
     59       3.4984      0.00000
     60       6.0611      0.00000
```

```
 k-point     5 :       0.0000    0.0000    0.5000
  band No.  band energies     occupation
     57      -0.5428      2.00000
     58       0.3942      2.00000
     59       3.8930      0.00000
     60       6.4133      0.00000
 k-point     1 :       0.0000    0.0000    0.0000
  band No.  band energies     occupation
     57      -0.4959      2.00000
     58       0.3874      2.00000
     59       3.7243      0.00000
     60       6.4589      0.00000
```

Here the gaps are 3.4984 − 0.9746 = 2.524 eV and 3.7243 − 0.3942 = 3.330 eV, so the hybrid's change is +0.806 eV. HSE06's gaps on the two meshes differ by |3.3195 − 3.3301| = 0.0106 eV.

Heavy atoms' orbitals make up part of the band edges, so r²SCAN was also run with spinors and spin–orbit coupling, self-consistently on a 3×2×2 mesh with the band edges' own points added. These are the edges without the coupling, and then with it, where each level holds one electron.

```
 k-point     5 :       0.0000    0.0000    0.5000
  band No.  band energies     occupation
     57      -0.0707      2.00000
     58       0.6551      2.00000
     59       3.3405      0.00000
     60       5.7195      0.00000
 k-point     1 :       0.0000    0.0000    0.0000
  band No.  band energies     occupation
     57      -0.0273      2.00000
     58       0.6511      2.00000
     59       3.1752      0.00000
     60       5.7393      0.00000
```

```
 k-point     7 :       0.0000    0.0000    0.5000
  band No.  band energies     occupation
    113      -0.0415      1.00000
    114      -0.0415      1.00000
    115       0.6713      1.00000
    116       0.6713      1.00000
    117       3.3420      0.00000
    118       3.3420      0.00000
    119       5.7191      0.00000
    120       5.7191      0.00000
 k-point     1 :       0.0000    0.0000    0.0000
  band No.  band energies     occupation
    113       0.0001      1.00000
    114       0.0001      1.00000
    115       0.6673      1.00000
    116       0.6673      1.00000
    117       3.1762      0.00000
    118       3.1762      0.00000
    119       5.7391      0.00000
    120       5.7391      0.00000
```

The gap goes from 3.1752 − 0.6551 = 2.520 eV to 3.1762 − 0.6713 = 2.505 eV, a change of -0.015 eV. Added to HSE06's gap, that gives 3.30 eV. The spectrum below leaves the coupling out.

#### Which transitions are allowed

A transition's oscillator strength along an axis is f = ΔE |r|² / (ħ²/2m), with r the dipole between its two states, read from VASP's file WAVEDER. It is added up over degenerate levels, for one spin. ħ²/2m is 3.810 eV Å². Here and below, physical constants are CODATA's. V1 is the highest filled band and C1 the lowest empty one. Here a transition counts as allowed if f reaches 0.05 along some axis, as forbidden if it stays under 0.001, and as weak in between. These are the lowest at the points of the further run, among those from at most the 11 highest filled bands to at most the 7 lowest empty ones, with r²SCAN+rVV10's own energies.

At Γ:

| ΔE (eV) | From | To | r² along x, y, z (Å²) | f along x | f along y | f along z | Kind |
| --- | --- | --- | --- | --- | --- | --- | --- |
| 2.479 | V1 (Br p 48% and Ag d 47%) | C1 (Ag s 32%, Br s 25% and Br p 11%) | 0.0001, 0.0000, 0.0272 | 0.0001 | 0.0000 | 0.0177 | weak |
| 3.150 | V2 (Ag d 55%, Br p 26% and F p 18%) | C1 (Ag s 32%, Br s 25% and Br p 11%) | 0.0015, 0.0000, 0.1952 | 0.0012 | 0.0000 | 0.1614 | allowed |
| 3.406 | V3 (Ag d 50% and Br p 40%) | C1 (Ag s 32%, Br s 25% and Br p 11%) | 0.0000, 1.8703, 0.0000 | 0.0000 | 1.6722 | 0.0000 | allowed |
| 3.411 | V4 (Ag d 46% and Br p 45%) | C1 (Ag s 32%, Br s 25% and Br p 11%) | 1.5780, 0.0000, 0.0111 | 1.4126 | 0.0000 | 0.0099 | allowed |
| 3.687 | V5 (Ag d 65% and F p 26%) | C1 (Ag s 32%, Br s 25% and Br p 11%) | 0.0000, 0.0000, 0.0000 | 0.0000 | 0.0000 | 0.0000 | forbidden |
| 3.957 | V6+7 (F p 89%) | C1 (Ag s 32%, Br s 25% and Br p 11%) | 0.0202, 0.0333, 0.0001 | 0.0210 | 0.0345 | 0.0001 | weak |
| 4.026 | V8 (F p 75% and Br p 12%) | C1 (Ag s 32%, Br s 25% and Br p 11%) | 0.0796, 0.0000, 0.0006 | 0.0841 | 0.0000 | 0.0006 | allowed |
| 4.271 | V9 (Ag d 58% and F p 36%) | C1 (Ag s 32%, Br s 25% and Br p 11%) | 0.0309, 0.0000, 0.0001 | 0.0347 | 0.0000 | 0.0001 | weak |
| 4.280 | V10 (Ag d 69% and F p 29%) | C1 (Ag s 32%, Br s 25% and Br p 11%) | 0.0000, 0.0012, 0.0000 | 0.0000 | 0.0014 | 0.0000 | weak |
| 4.289 | V11 (F p 90%) | C1 (Ag s 32%, Br s 25% and Br p 11%) | 0.0001, 0.0000, 0.0263 | 0.0001 | 0.0000 | 0.0296 | weak |
| 5.051 | V1 (Br p 48% and Ag d 47%) | C2 (Ag s 30%, Br p 21% and F p 19%) | 0.0000, 0.0000, 0.0000 | 0.0000 | 0.0000 | 0.0000 | forbidden |
| 5.349 | V1 (Br p 48% and Ag d 47%) | C3 (Cs d 27%, Br s 26% and Ag p 19%) | 1.4014, 0.0000, 0.0098 | 1.9675 | 0.0000 | 0.0138 | allowed |

At (0, 0, 0.5):

| ΔE (eV) | From | To | r² along x, y, z (Å²) | f along x | f along y | f along z | Kind |
| --- | --- | --- | --- | --- | --- | --- | --- |
| 2.649 | V1 (Br p 48% and Ag d 47%) | C1 (Ag s 33%, Br s 24% and Br p 11%) | 0.0000, 0.0000, 0.0026 | 0.0000 | 0.0000 | 0.0018 | weak |
| 3.369 | V2 (Ag d 59%, Br p 24% and F p 17%) | C1 (Ag s 33%, Br s 24% and Br p 11%) | 0.0002, 0.0000, 0.0205 | 0.0002 | 0.0000 | 0.0181 | weak |
| 3.580 | V3 (Ag d 50% and Br p 40%) | C1 (Ag s 33%, Br s 24% and Br p 11%) | 0.0000, 1.8169, 0.0000 | 0.0000 | 1.7071 | 0.0000 | allowed |
| 3.585 | V4 (Ag d 46% and Br p 45%) | C1 (Ag s 33%, Br s 24% and Br p 11%) | 1.5483, 0.0000, 0.0108 | 1.4569 | 0.0000 | 0.0102 | allowed |
| 3.820 | V5 (Ag d 65% and F p 25%) | C1 (Ag s 33%, Br s 24% and Br p 11%) | 0.0000, 0.0001, 0.0000 | 0.0000 | 0.0001 | 0.0000 | forbidden |
| 4.133 | V6+7 (F p 89%) | C1 (Ag s 33%, Br s 24% and Br p 11%) | 0.0072, 0.0097, 0.0000 | 0.0078 | 0.0106 | 0.0001 | weak |
| 4.299 | V8 (F p 86%) | C1 (Ag s 33%, Br s 24% and Br p 11%) | 0.0119, 0.0000, 0.0001 | 0.0134 | 0.0000 | 0.0001 | weak |
| 4.404 | V9 (Ag d 58%, F p 28% and Br p 11%) | C1 (Ag s 33%, Br s 24% and Br p 11%) | 0.0550, 0.0000, 0.0004 | 0.0636 | 0.0000 | 0.0004 | allowed |
| 4.454 | V10 (Ag d 69% and F p 29%) | C1 (Ag s 33%, Br s 24% and Br p 11%) | 0.0000, 0.0000, 0.0000 | 0.0000 | 0.0001 | 0.0000 | forbidden |
| 4.482 | V11 (Ag d 79% and F p 15%) | C1 (Ag s 33%, Br s 24% and Br p 11%) | 0.0000, 0.0000, 0.0000 | 0.0000 | 0.0000 | 0.0000 | forbidden |
| 5.026 | V1 (Br p 48% and Ag d 47%) | C2 (Ag s 31%, Br p 20% and F p 17%) | 0.0000, 0.0000, 0.0000 | 0.0000 | 0.0000 | 0.0000 | forbidden |
| 5.102 | V1 (Br p 48% and Ag d 47%) | C3 (Rb s 41%, Cs s 17% and Br p 14%) | 0.0009, 0.0000, 0.0900 | 0.0012 | 0.0000 | 0.1206 | allowed |

The lowest transition, at Γ, goes from Br p 48% and Ag d 47% to Ag s 32%, Br s 25% and Br p 11%. It is weak, with f = 0.018 along z. The lowest allowed one at the points listed lies 0.671 eV higher, at Γ.

#### The spectrum

These are rows of VASP's imaginary part, every 0.1 eV and then every 0.5, on the 13×7×5 mesh, from just under the gap, before any shift.

```
  frequency dependent IMAGINARY DIELECTRIC FUNCTION (independent particle, no local field effects) density-density
     E(ev)      X         Y         Z        XY        YZ        ZX
    2.200000    0.000000    0.000000    0.000000    0.000000    0.000000    0.000000
    2.300000    0.000000    0.000000    0.000000    0.000000    0.000000    0.000000
    2.400000    0.000000    0.000000    0.000000    0.000000    0.000000    0.000000
    2.500000    0.000258    0.000080    0.000122    0.000000    0.000000   -0.000003
    2.600000    0.008046    0.002530    0.003326    0.000000    0.000000    0.000113
    2.700000    0.026291    0.008284    0.008426    0.000000    0.000000    0.001320
    2.800000    0.047043    0.013791    0.010603    0.000000    0.000000    0.003232
    2.900000    0.052730    0.015324    0.010088    0.000000    0.000000    0.003790
    3.000000    0.050562    0.015564    0.009818    0.000000    0.000000    0.003590
    3.100000    0.052390    0.016398    0.010614    0.000000    0.000000    0.003634
    3.200000    0.058790    0.020725    0.019566    0.000000    0.000000    0.003679
    3.300000    0.087774    0.051185    0.069127    0.000000    0.000000    0.002951
    3.400000    0.126902    0.096754    0.090306    0.000000    0.000000    0.002650
    3.500000    0.302838    0.495627    0.085177    0.000000    0.000000    0.017392
    3.600000    0.682475    1.027279    0.089879    0.000000    0.000000    0.049314
    3.700000    1.032863    1.471834    0.102554    0.000000    0.000000    0.078298
    3.800000    1.209068    1.591711    0.112785    0.000000    0.000000    0.091954
    3.900000    1.257076    1.781532    0.119528    0.000000    0.000000    0.095884
    4.000000    1.185105    1.740833    0.127884    0.000000    0.000000    0.088655
    4.100000    1.169684    1.726868    0.134287    0.000000    0.000000    0.087196
    4.200000    1.449996    1.827247    0.142335    0.000000    0.000000    0.110354
    4.300000    1.475002    1.974309    0.165851    0.000000    0.000000    0.109825
    4.400000    1.227390    2.097915    0.202413    0.000000    0.000000    0.085976
    4.500000    1.531242    1.495757    0.187997    0.000000    0.000000    0.112226
    4.600000    1.874646    1.221182    0.195978    0.000000    0.000000    0.139777
    4.700000    1.730480    0.987535    0.186188    0.000000    0.000000    0.133501
    4.800000    2.160038    1.678492    0.198880    0.000000    0.000000    0.164611
    4.900000    1.965862    1.597756    0.263253    0.000000    0.000000    0.141917
    5.000000    2.146706    1.717588    0.346826    0.000000    0.000000    0.150661
    5.100000    2.042249    1.857310    0.309426    0.000000    0.000000    0.144017
    5.200000    1.518730    1.490609    0.395685    0.000000    0.000000    0.096051
    5.300000    0.882586    1.048391    0.409762    0.000000    0.000000    0.042028
    5.400000    1.049070    0.937123    0.433945    0.000000    0.000000    0.051646
    5.500000    1.126736    0.802460    0.437438    0.000000    0.000000    0.059864
    5.600000    1.305455    1.153927    0.484431    0.000000    0.000000    0.066677
    5.700000    1.175598    1.346129    0.447037    0.000000    0.000000    0.067276
    5.800000    0.981132    1.121781    0.421634    0.000000    0.000000    0.049039
    5.900000    0.994625    1.250431    0.643624    0.000000    0.000000    0.029355
    6.000000    1.033916    1.294965    0.689098    0.000000    0.000000    0.029654
    6.100000    1.422326    1.714399    0.820392    0.000000    0.000000    0.051658
    6.200000    2.213827    2.103150    0.920613    0.000000    0.000000    0.105041
    6.300000    5.967285    2.558032    1.090653    0.000000    0.000000    0.390437
    6.400000    2.173608    2.443557    1.040217    0.000000    0.000000    0.094208
    6.500000    2.156418    2.364353    1.209205    0.000000    0.000000    0.077696
    6.600000    3.053523    2.373011    1.197743    0.000000    0.000000    0.152108
    6.700000    2.048474    2.330503    1.213120    0.000000    0.000000    0.067039
    6.800000    2.022386    2.483699    1.250254    0.000000    0.000000    0.067384
    6.900000    2.478989    2.923433    2.177036    0.000000    0.000000    0.021607
    7.000000    2.313667    2.779103    2.186928    0.000000    0.000000    0.014721
    7.100000    2.676744    3.170087    2.947877    0.000000    0.000000   -0.027719
    7.200000    2.184141    2.703294    2.533826    0.000000    0.000000   -0.030945
    7.300000    2.073447    2.658800    2.337081    0.000000    0.000000   -0.026628
    7.400000    2.629801    2.491972    2.579396    0.000000    0.000000    0.008930
    7.500000    2.850151    2.734105    2.517008    0.000000    0.000000    0.031232
    7.600000    2.674266    2.550219    2.807850    0.000000    0.000000   -0.016586
    7.700000    2.600550    2.666263    2.935479    0.000000    0.000000   -0.031770
    7.800000    2.541888    2.702799    2.515350    0.000000    0.000000    0.004991
    7.900000    2.330415    2.350309    2.438918    0.000000    0.000000   -0.004926
    8.000000    2.479576    2.285702    2.811233    0.000000    0.000000   -0.027413
    8.100000    2.708427    2.435704    3.229682    0.000000    0.000000   -0.038984
    8.200000    2.473935    2.490629    3.405657    0.000000    0.000000   -0.075226
    8.300000    2.256840    2.606546    3.054902    0.000000    0.000000   -0.065804
    8.400000    2.377016    2.399483    2.752277    0.000000    0.000000   -0.019438
    8.500000    2.284273    2.072129    2.540785    0.000000    0.000000   -0.017327
    8.600000    2.415179    2.266895    2.225733    0.000000    0.000000    0.005278
    8.700000    2.088327    2.115524    2.203409    0.000000    0.000000   -0.007369
    8.800000    2.184886    2.038024    2.267820    0.000000    0.000000   -0.012955
    8.900000    2.438544    2.197019    2.385939    0.000000    0.000000    0.008367
    9.000000    2.145817    2.039281    2.195840    0.000000    0.000000    0.003395
    9.100000    1.940520    1.696765    2.102433    0.000000    0.000000   -0.013846
    9.200000    1.727682    1.597309    2.340674    0.000000    0.000000   -0.054388
    9.300000    1.873038    1.539377    2.069153    0.000000    0.000000   -0.015063
    9.400000    1.668155    1.741314    1.825778    0.000000    0.000000   -0.020950
    9.500000    1.915542    1.837194    1.648889    0.000000    0.000000    0.026366
    9.600000    1.705264    1.936346    1.832980    0.000000    0.000000   -0.006549
    9.700000    1.721998    1.909797    1.854428    0.000000    0.000000   -0.011469
    9.800000    1.638587    1.725262    2.030916    0.000000    0.000000   -0.025641
    9.900000    1.434023    1.615710    2.769912    0.000000    0.000000   -0.118704
   10.000000    1.569364    2.023991    3.538464    0.000000    0.000000   -0.162070
   10.100000    1.550396    1.742722    3.331932    0.000000    0.000000   -0.151001
   10.200000    1.444640    1.639737    2.740576    0.000000    0.000000   -0.105808
   10.300000    1.808839    1.931872    2.689956    0.000000    0.000000   -0.065724
   10.400000    1.860196    1.791078    2.653025    0.000000    0.000000   -0.059606
   10.500000    2.073000    1.898959    2.371274    0.000000    0.000000   -0.033492
   10.600000    1.855295    1.618644    2.278096    0.000000    0.000000   -0.041619
   10.700000    2.158867    1.876432    2.746814    0.000000    0.000000   -0.040289
   10.800000    1.839059    1.633033    2.357236    0.000000    0.000000   -0.027220
   10.900000    1.747736    1.618368    2.170446    0.000000    0.000000   -0.025410
   11.000000    1.708103    1.507420    2.168137    0.000000    0.000000   -0.013126
   11.100000    1.475121    1.499517    1.733798    0.000000    0.000000   -0.021560
   11.200000    1.385993    1.181085    1.638455    0.000000    0.000000   -0.017219
   11.300000    1.452062    1.252600    1.780200    0.000000    0.000000   -0.023863
   11.400000    1.404223    1.391297    1.952988    0.000000    0.000000   -0.046785
   11.500000    1.486338    1.522638    2.011120    0.000000    0.000000   -0.037355
   11.600000    1.396182    1.422803    1.823294    0.000000    0.000000   -0.035921
   11.700000    1.443189    1.609233    1.975459    0.000000    0.000000   -0.045977
   11.800000    1.373245    1.420328    1.876986    0.000000    0.000000   -0.042337
   11.900000    1.382360    1.403722    1.745567    0.000000    0.000000   -0.026901
   12.000000    1.389333    1.199809    1.633707    0.000000    0.000000   -0.017576
   12.100000    1.373455    1.238635    1.700703    0.000000    0.000000   -0.031703
   12.200000    1.697480    1.658181    1.684719    0.000000    0.000000   -0.001333
   12.300000    1.922083    1.789252    1.510745    0.000000    0.000000    0.032133
   12.400000    2.076833    2.022456    1.894587    0.000000    0.000000    0.018125
   12.500000    2.104813    2.650149    1.818329    0.000000    0.000000    0.022182
   13.000000    2.663945    2.798876    2.500261    0.000000    0.000000    0.004861
   13.500000    2.452841    2.274692    1.684272    0.000000    0.000000    0.072427
   14.000000    2.213045    2.221879    2.096450    0.000000    0.000000   -0.001821
   14.500000    1.523319    1.650958    1.785274    0.000000    0.000000   -0.023516
   15.000000    1.638886    1.646251    1.384992    0.000000    0.000000    0.016465
   15.500000    2.061297    1.941120    1.573331    0.000000    0.000000    0.040953
   16.000000    1.926348    1.890457    1.893053    0.000000    0.000000    0.006396
   16.500000    2.184147    2.110258    1.806535    0.000000    0.000000    0.030536
   17.000000    1.545026    1.638471    1.335978    0.000000    0.000000    0.024408
   17.500000    1.606326    1.746212    1.214829    0.000000    0.000000    0.025260
   18.000000    1.384174    1.325952    0.975211    0.000000    0.000000    0.035654
   18.500000    1.365741    1.233501    1.295794    0.000000    0.000000    0.001964
   19.000000    1.087673    1.095755    1.494771    0.000000    0.000000   -0.036343
   19.500000    1.168042    1.177157    1.949186    0.000000    0.000000   -0.069175
   20.000000    1.311491    1.227717    1.775586    0.000000    0.000000   -0.044766
   20.500000    0.979633    0.981827    0.927434    0.000000    0.000000    0.004689
   21.000000    1.417044    1.357546    0.888009    0.000000    0.000000    0.043044
   21.500000    1.124707    1.092744    0.995962    0.000000    0.000000    0.010723
   22.000000    0.678065    0.669760    0.756577    0.000000    0.000000   -0.005591
   22.500000    0.636168    0.658374    0.830385    0.000000    0.000000   -0.017266
   23.000000    0.646724    0.700982    0.790598    0.000000    0.000000   -0.011801
   23.500000    0.637884    0.613811    0.749758    0.000000    0.000000   -0.011479
   24.000000    0.609603    0.621917    0.658858    0.000000    0.000000   -0.004248
```

Every transition under 30 eV was moved up by the 0.844 eV that brings the gap to HSE06's, with its dipole kept, and ε₁ was found again. That takes the mean static permittivity from 3.04 to 2.86, with principal values from 2.64 to 2.99.

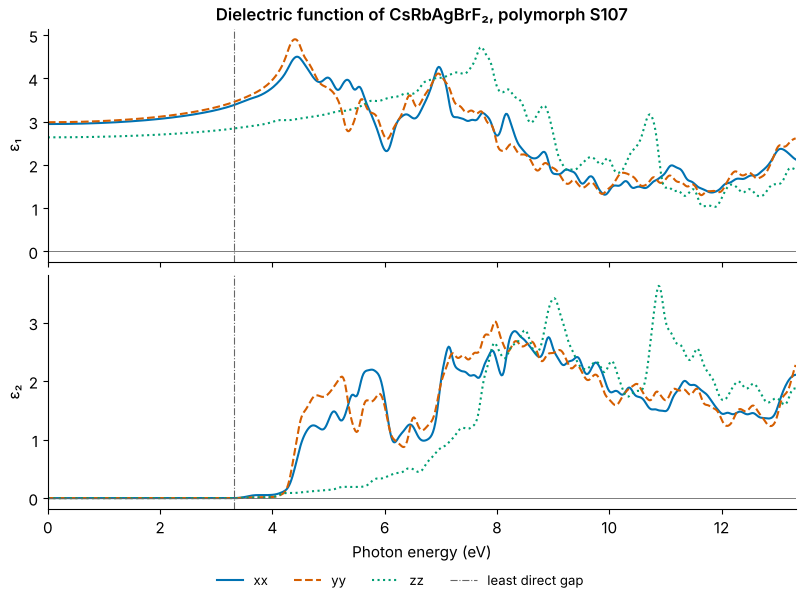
The real (top) and imaginary (bottom) diagonal parts of the dielectric tensor from independent transitions in r²SCAN+rVV10, moved up by 0.84 eV to HSE06's gap, smoothed by 0.05 eV.

The table gives the tensor that results, in the axes above, each value as a mean over 0.02 eV. The complex index is n + ik = √ε, the absorption coefficient is α = 4πk/λ, and the reflectance face on is |(√ε − 1)/(√ε + 1)|². In the table n, k and α are those of the mean of the tensor's diagonal, and R is the mean over its three principal polarisations.

| Energy (eV) | ε₁ xx | ε₁ yy | ε₁ zz | ε₁ xz | ε₂ xx | ε₂ yy | ε₂ zz | ε₂ xz | n | k | α (1/µm) | R (%) |
| --- | --- | --- | --- | --- | --- | --- | --- | --- | --- | --- | --- | --- |
| 0.0 | 2.95 | 2.99 | 2.64 | 0.03 | 0.00 | 0.00 | 0.00 | 0.00 | 1.690 | 0.000 | 0.00 | 6.6 |
| 0.5 | 2.95 | 2.99 | 2.64 | 0.03 | 0.00 | 0.00 | 0.00 | 0.00 | 1.692 | 0.000 | 0.00 | 6.6 |
| 1.0 | 2.97 | 3.02 | 2.65 | 0.03 | 0.00 | 0.00 | 0.00 | 0.00 | 1.697 | 0.000 | 0.00 | 6.7 |
| 1.5 | 3.01 | 3.06 | 2.67 | 0.03 | 0.00 | 0.00 | 0.00 | 0.00 | 1.707 | 0.000 | 0.00 | 6.8 |
| 2.0 | 3.07 | 3.12 | 2.70 | 0.03 | 0.00 | 0.00 | 0.00 | 0.00 | 1.721 | 0.000 | 0.00 | 7.0 |
| 2.4 | 3.13 | 3.18 | 2.73 | 0.03 | 0.00 | 0.00 | 0.00 | 0.00 | 1.736 | 0.000 | 0.00 | 7.2 |
| 2.5 | 3.15 | 3.20 | 2.74 | 0.03 | 0.00 | 0.00 | 0.00 | 0.00 | 1.741 | 0.000 | 0.00 | 7.3 |
| 2.6 | 3.17 | 3.23 | 2.75 | 0.04 | 0.00 | 0.00 | 0.00 | 0.00 | 1.746 | 0.000 | 0.00 | 7.4 |
| 2.7 | 3.19 | 3.25 | 2.76 | 0.04 | 0.00 | 0.00 | 0.00 | 0.00 | 1.751 | 0.000 | 0.00 | 7.4 |
| 2.8 | 3.21 | 3.28 | 2.77 | 0.04 | 0.00 | 0.00 | 0.00 | 0.00 | 1.757 | 0.000 | 0.00 | 7.5 |
| 2.9 | 3.24 | 3.30 | 2.78 | 0.04 | 0.00 | 0.00 | 0.00 | 0.00 | 1.763 | 0.000 | 0.00 | 7.6 |
| 3.0 | 3.27 | 3.33 | 2.80 | 0.04 | 0.00 | 0.00 | 0.00 | 0.00 | 1.770 | 0.000 | 0.00 | 7.7 |
| 3.1 | 3.30 | 3.37 | 2.81 | 0.04 | 0.00 | 0.00 | 0.00 | 0.00 | 1.778 | 0.000 | 0.00 | 7.8 |
| 3.2 | 3.34 | 3.41 | 2.82 | 0.04 | 0.00 | 0.00 | 0.00 | 0.00 | 1.786 | 0.000 | 0.00 | 7.9 |
| 3.3 | 3.38 | 3.45 | 2.84 | 0.05 | 0.00 | 0.00 | 0.00 | 0.00 | 1.795 | 0.000 | 0.00 | 8.1 |
| 3.4 | 3.43 | 3.50 | 2.86 | 0.05 | 0.00 | 0.00 | 0.00 | 0.00 | 1.806 | 0.001 | 0.02 | 8.2 |
| 3.5 | 3.48 | 3.55 | 2.88 | 0.05 | 0.02 | 0.01 | 0.01 | 0.00 | 1.817 | 0.003 | 0.09 | 8.4 |
| 3.6 | 3.53 | 3.61 | 2.89 | 0.05 | 0.04 | 0.01 | 0.01 | 0.00 | 1.828 | 0.006 | 0.21 | 8.6 |
| 3.7 | 3.57 | 3.67 | 2.91 | 0.06 | 0.05 | 0.02 | 0.01 | 0.00 | 1.839 | 0.007 | 0.27 | 8.7 |
| 3.8 | 3.62 | 3.74 | 2.93 | 0.06 | 0.05 | 0.02 | 0.01 | 0.00 | 1.852 | 0.007 | 0.26 | 8.9 |
| 3.9 | 3.69 | 3.84 | 2.96 | 0.06 | 0.05 | 0.02 | 0.01 | 0.00 | 1.869 | 0.007 | 0.27 | 9.1 |
| 4.0 | 3.78 | 3.96 | 2.99 | 0.07 | 0.05 | 0.02 | 0.01 | 0.00 | 1.892 | 0.007 | 0.30 | 9.5 |
| 4.1 | 3.90 | 4.13 | 3.04 | 0.07 | 0.07 | 0.03 | 0.05 | 0.00 | 1.921 | 0.013 | 0.54 | 9.9 |
| 4.2 | 4.05 | 4.34 | 3.04 | 0.08 | 0.11 | 0.08 | 0.09 | 0.00 | 1.952 | 0.023 | 0.99 | 10.3 |
| 4.3 | 4.29 | 4.76 | 3.03 | 0.11 | 0.19 | 0.23 | 0.09 | 0.01 | 2.008 | 0.042 | 1.84 | 11.1 |
| 4.4 | 4.50 | 4.92 | 3.05 | 0.12 | 0.50 | 0.81 | 0.09 | 0.03 | 2.043 | 0.114 | 5.08 | 11.7 |
| 4.5 | 4.48 | 4.77 | 3.08 | 0.12 | 0.93 | 1.47 | 0.10 | 0.07 | 2.037 | 0.205 | 9.35 | 12.0 |
| 4.6 | 4.28 | 4.44 | 3.09 | 0.10 | 1.14 | 1.50 | 0.11 | 0.09 | 1.998 | 0.229 | 10.69 | 11.6 |
| 4.7 | 4.07 | 4.25 | 3.11 | 0.08 | 1.26 | 1.70 | 0.12 | 0.10 | 1.970 | 0.260 | 12.40 | 11.5 |
| 4.8 | 3.91 | 3.95 | 3.13 | 0.07 | 1.22 | 1.77 | 0.12 | 0.09 | 1.933 | 0.269 | 13.08 | 11.1 |
| 4.9 | 3.92 | 3.82 | 3.16 | 0.06 | 1.14 | 1.71 | 0.13 | 0.08 | 1.924 | 0.258 | 12.83 | 10.9 |
| 5.0 | 4.07 | 3.78 | 3.18 | 0.07 | 1.36 | 1.78 | 0.14 | 0.10 | 1.939 | 0.282 | 14.28 | 11.3 |
| 5.1 | 3.82 | 3.66 | 3.22 | 0.05 | 1.56 | 1.91 | 0.15 | 0.12 | 1.915 | 0.315 | 16.28 | 11.2 |
| 5.2 | 3.67 | 3.43 | 3.25 | 0.03 | 1.29 | 2.05 | 0.18 | 0.09 | 1.883 | 0.312 | 16.43 | 10.9 |
| 5.3 | 3.98 | 2.74 | 3.25 | 0.06 | 1.44 | 2.07 | 0.19 | 0.10 | 1.853 | 0.334 | 17.92 | 10.9 |
| 5.4 | 3.97 | 2.85 | 3.28 | 0.06 | 1.91 | 1.34 | 0.19 | 0.14 | 1.861 | 0.308 | 16.88 | 10.4 |
| 5.5 | 3.68 | 3.13 | 3.31 | 0.03 | 1.55 | 1.04 | 0.19 | 0.11 | 1.854 | 0.249 | 13.90 | 9.9 |
| 5.6 | 3.66 | 3.68 | 3.37 | 0.03 | 2.15 | 1.56 | 0.19 | 0.16 | 1.919 | 0.339 | 19.24 | 11.5 |
| 5.7 | 3.30 | 3.20 | 3.46 | -0.01 | 2.18 | 1.69 | 0.21 | 0.17 | 1.859 | 0.366 | 21.16 | 11.1 |
| 5.8 | 2.99 | 3.20 | 3.49 | -0.04 | 2.21 | 1.65 | 0.32 | 0.16 | 1.837 | 0.380 | 22.33 | 11.0 |
| 5.9 | 2.72 | 3.10 | 3.47 | -0.06 | 2.16 | 1.83 | 0.33 | 0.15 | 1.804 | 0.399 | 23.89 | 10.9 |
| 6.0 | 2.34 | 2.72 | 3.53 | -0.10 | 1.71 | 1.53 | 0.34 | 0.11 | 1.726 | 0.346 | 21.02 | 9.3 |
| 6.1 | 2.40 | 2.68 | 3.56 | -0.10 | 1.02 | 1.00 | 0.39 | 0.05 | 1.713 | 0.234 | 14.49 | 7.8 |
| 6.2 | 2.99 | 2.95 | 3.57 | -0.05 | 0.94 | 0.97 | 0.44 | 0.04 | 1.793 | 0.218 | 13.71 | 8.7 |
| 6.3 | 3.11 | 3.12 | 3.61 | -0.04 | 1.12 | 0.90 | 0.42 | 0.06 | 1.825 | 0.223 | 14.24 | 9.2 |
| 6.4 | 3.22 | 3.59 | 3.65 | -0.04 | 1.26 | 0.89 | 0.63 | 0.05 | 1.884 | 0.246 | 15.95 | 10.1 |
| 6.5 | 3.09 | 3.57 | 3.64 | -0.04 | 1.27 | 1.69 | 0.55 | 0.06 | 1.879 | 0.311 | 20.47 | 10.6 |
| 6.6 | 3.13 | 3.33 | 3.72 | -0.05 | 1.01 | 1.20 | 0.44 | 0.05 | 1.858 | 0.237 | 15.86 | 9.8 |
| 6.7 | 3.40 | 3.61 | 3.96 | -0.05 | 0.97 | 1.14 | 0.51 | 0.04 | 1.926 | 0.226 | 15.37 | 10.6 |
| 6.8 | 3.67 | 3.76 | 3.95 | -0.02 | 1.01 | 1.28 | 0.65 | 0.03 | 1.963 | 0.250 | 17.22 | 11.3 |
| 6.9 | 4.10 | 4.10 | 4.01 | 0.01 | 1.20 | 1.40 | 0.77 | 0.04 | 2.036 | 0.275 | 19.26 | 12.4 |
| 7.0 | 4.26 | 4.05 | 4.02 | 0.01 | 2.38 | 2.01 | 0.85 | 0.13 | 2.071 | 0.421 | 29.89 | 14.0 |
| 7.1 | 3.82 | 3.85 | 4.07 | -0.02 | 2.28 | 2.13 | 0.84 | 0.12 | 2.025 | 0.432 | 31.09 | 13.5 |
| 7.2 | 3.07 | 3.59 | 4.09 | -0.09 | 2.34 | 2.68 | 1.00 | 0.11 | 1.961 | 0.512 | 37.35 | 13.6 |
| 7.3 | 3.14 | 3.38 | 4.15 | -0.09 | 2.26 | 2.34 | 1.15 | 0.09 | 1.949 | 0.491 | 36.35 | 13.2 |
| 7.4 | 3.08 | 3.25 | 4.08 | -0.08 | 2.09 | 2.54 | 1.22 | 0.07 | 1.931 | 0.506 | 37.95 | 13.1 |
| 7.5 | 3.00 | 3.23 | 4.19 | -0.10 | 2.11 | 2.31 | 1.15 | 0.08 | 1.925 | 0.481 | 36.59 | 12.8 |
| 7.6 | 3.05 | 3.16 | 4.34 | -0.10 | 2.21 | 2.59 | 1.25 | 0.09 | 1.945 | 0.517 | 39.85 | 13.5 |
| 7.7 | 3.22 | 3.34 | 4.90 | -0.14 | 1.84 | 2.31 | 1.47 | 0.04 | 2.010 | 0.466 | 36.41 | 13.6 |
| 7.8 | 3.11 | 2.99 | 4.50 | -0.11 | 2.36 | 2.85 | 2.19 | 0.02 | 1.980 | 0.623 | 49.25 | 14.8 |
| 7.9 | 3.10 | 3.00 | 4.52 | -0.12 | 2.53 | 2.65 | 2.44 | 0.00 | 1.987 | 0.639 | 51.17 | 15.0 |
| 8.0 | 2.65 | 2.23 | 3.73 | -0.09 | 2.28 | 3.04 | 2.52 | -0.02 | 1.838 | 0.711 | 57.64 | 14.4 |
| 8.1 | 2.90 | 2.35 | 3.61 | -0.06 | 1.84 | 2.73 | 2.36 | -0.04 | 1.831 | 0.631 | 51.80 | 13.2 |
| 8.2 | 3.22 | 2.53 | 3.84 | -0.05 | 2.80 | 2.36 | 2.44 | 0.03 | 1.908 | 0.664 | 55.21 | 14.3 |
| 8.3 | 2.77 | 2.49 | 3.50 | -0.06 | 2.92 | 2.70 | 2.65 | 0.03 | 1.862 | 0.740 | 62.28 | 14.9 |
| 8.4 | 2.37 | 2.16 | 3.50 | -0.10 | 2.75 | 2.61 | 2.71 | 0.01 | 1.799 | 0.748 | 63.64 | 14.5 |
| 8.5 | 2.21 | 2.25 | 3.23 | -0.08 | 2.69 | 2.60 | 2.94 | -0.02 | 1.777 | 0.773 | 66.56 | 14.5 |
| 8.6 | 2.14 | 2.17 | 2.92 | -0.06 | 2.60 | 2.68 | 2.62 | -0.01 | 1.728 | 0.762 | 66.42 | 14.0 |
| 8.7 | 2.15 | 1.80 | 3.18 | -0.08 | 2.47 | 2.54 | 2.40 | 0.02 | 1.703 | 0.725 | 63.93 | 13.4 |
| 8.8 | 2.29 | 1.97 | 3.37 | -0.09 | 2.39 | 2.25 | 2.58 | -0.02 | 1.739 | 0.692 | 61.71 | 13.0 |
| 8.9 | 2.37 | 2.02 | 3.29 | -0.07 | 2.99 | 2.49 | 3.24 | -0.01 | 1.794 | 0.810 | 73.10 | 15.3 |
| 9.0 | 1.77 | 1.91 | 2.72 | -0.09 | 2.45 | 2.44 | 3.43 | -0.08 | 1.677 | 0.826 | 75.33 | 14.5 |
| 9.1 | 1.76 | 1.83 | 2.06 | -0.03 | 2.39 | 2.48 | 3.06 | -0.05 | 1.601 | 0.825 | 76.11 | 14.0 |
| 9.2 | 1.92 | 1.56 | 1.86 | 0.01 | 2.19 | 2.38 | 2.99 | -0.07 | 1.559 | 0.808 | 75.32 | 13.4 |
| 9.3 | 1.81 | 1.49 | 1.94 | -0.01 | 2.35 | 2.17 | 2.60 | -0.02 | 1.531 | 0.775 | 73.08 | 12.6 |
| 9.4 | 1.87 | 1.66 | 1.81 | 0.00 | 2.45 | 2.35 | 2.37 | 0.00 | 1.543 | 0.776 | 73.91 | 12.7 |
| 9.5 | 1.50 | 1.46 | 2.06 | -0.05 | 2.42 | 2.19 | 2.28 | 0.02 | 1.502 | 0.764 | 73.54 | 12.3 |
| 9.6 | 1.69 | 1.53 | 2.18 | -0.04 | 2.05 | 1.91 | 2.15 | -0.01 | 1.502 | 0.678 | 66.02 | 10.7 |
| 9.7 | 1.85 | 1.63 | 2.24 | -0.03 | 2.18 | 2.04 | 2.28 | -0.01 | 1.548 | 0.700 | 68.82 | 11.4 |
| 9.8 | 1.43 | 1.39 | 2.21 | -0.06 | 2.29 | 2.08 | 2.25 | 0.01 | 1.491 | 0.740 | 73.49 | 11.9 |
| 9.9 | 1.26 | 1.26 | 2.06 | -0.08 | 2.08 | 1.77 | 2.08 | 0.01 | 1.419 | 0.697 | 69.97 | 10.7 |
| 10.0 | 1.38 | 1.46 | 2.21 | -0.08 | 1.77 | 1.72 | 2.37 | -0.05 | 1.460 | 0.669 | 67.81 | 10.2 |
| 10.1 | 1.53 | 1.58 | 1.63 | -0.01 | 1.84 | 1.57 | 2.22 | -0.03 | 1.419 | 0.661 | 67.67 | 9.7 |
| 10.2 | 1.47 | 1.84 | 1.80 | -0.03 | 1.80 | 1.71 | 2.00 | -0.02 | 1.451 | 0.632 | 65.35 | 9.5 |
| 10.3 | 1.69 | 1.80 | 2.02 | -0.02 | 1.87 | 1.82 | 1.71 | 0.01 | 1.485 | 0.606 | 63.28 | 9.3 |
| 10.4 | 1.36 | 1.69 | 2.31 | -0.08 | 1.86 | 1.89 | 1.82 | 0.01 | 1.477 | 0.628 | 66.17 | 9.8 |
| 10.5 | 1.53 | 1.61 | 2.47 | -0.09 | 1.75 | 2.02 | 1.86 | -0.01 | 1.502 | 0.624 | 66.41 | 9.9 |
| 10.6 | 1.48 | 1.53 | 2.75 | -0.10 | 1.73 | 1.77 | 1.74 | 0.00 | 1.502 | 0.581 | 62.46 | 9.4 |
| 10.7 | 1.53 | 1.57 | 3.27 | -0.15 | 1.49 | 1.66 | 2.23 | -0.06 | 1.566 | 0.573 | 62.19 | 9.6 |
| 10.8 | 1.69 | 1.88 | 2.95 | -0.11 | 1.54 | 1.74 | 3.14 | -0.14 | 1.616 | 0.662 | 72.47 | 11.0 |
| 10.9 | 1.75 | 1.56 | 1.81 | -0.01 | 1.46 | 1.74 | 4.01 | -0.22 | 1.526 | 0.787 | 86.97 | 12.4 |
| 11.0 | 1.77 | 1.60 | 1.40 | 0.03 | 1.45 | 1.61 | 2.90 | -0.13 | 1.437 | 0.691 | 77.04 | 10.5 |
| 11.1 | 2.06 | 1.81 | 1.45 | 0.06 | 1.66 | 1.86 | 3.02 | -0.12 | 1.513 | 0.720 | 80.97 | 11.6 |
| 11.2 | 1.94 | 1.60 | 1.42 | 0.04 | 1.79 | 1.84 | 2.58 | -0.06 | 1.467 | 0.706 | 80.09 | 11.0 |
| 11.3 | 1.96 | 1.66 | 1.27 | 0.04 | 2.02 | 1.88 | 2.71 | -0.06 | 1.478 | 0.746 | 85.44 | 11.9 |
| 11.4 | 1.59 | 1.43 | 1.33 | 0.03 | 1.94 | 1.79 | 2.38 | -0.05 | 1.406 | 0.724 | 83.65 | 10.9 |
| 11.5 | 1.60 | 1.57 | 1.51 | 0.02 | 1.96 | 1.85 | 2.36 | -0.03 | 1.438 | 0.715 | 83.30 | 10.9 |
| 11.6 | 1.50 | 1.27 | 1.03 | 0.05 | 1.85 | 1.92 | 2.57 | -0.06 | 1.365 | 0.774 | 90.95 | 11.9 |
| 11.7 | 1.44 | 1.43 | 1.06 | 0.03 | 1.82 | 1.54 | 2.24 | -0.02 | 1.339 | 0.697 | 82.65 | 10.2 |
| 11.8 | 1.35 | 1.36 | 1.08 | 0.01 | 1.66 | 1.55 | 2.07 | -0.03 | 1.308 | 0.672 | 80.36 | 9.5 |
| 11.9 | 1.38 | 1.40 | 0.99 | 0.03 | 1.54 | 1.53 | 1.89 | -0.03 | 1.291 | 0.641 | 77.28 | 8.9 |
| 12.0 | 1.44 | 1.34 | 1.21 | 0.02 | 1.42 | 1.36 | 1.68 | -0.02 | 1.289 | 0.577 | 70.17 | 7.5 |
| 12.1 | 1.56 | 1.62 | 1.49 | 0.01 | 1.50 | 1.23 | 1.70 | -0.01 | 1.360 | 0.543 | 66.61 | 7.3 |
| 12.2 | 1.63 | 1.86 | 1.59 | 0.00 | 1.42 | 1.32 | 1.91 | -0.04 | 1.411 | 0.549 | 67.86 | 7.8 |
| 12.3 | 1.69 | 1.83 | 1.47 | 0.02 | 1.51 | 1.63 | 2.09 | -0.05 | 1.427 | 0.610 | 76.05 | 9.0 |
| 12.4 | 1.65 | 1.75 | 1.35 | 0.02 | 1.45 | 1.48 | 1.87 | -0.03 | 1.385 | 0.578 | 72.69 | 8.2 |
| 12.5 | 1.76 | 1.85 | 1.49 | 0.02 | 1.44 | 1.54 | 1.91 | -0.04 | 1.424 | 0.572 | 72.53 | 8.3 |
| 12.6 | 1.70 | 1.61 | 1.29 | 0.03 | 1.44 | 1.59 | 1.96 | -0.04 | 1.378 | 0.604 | 77.08 | 8.6 |
| 12.7 | 1.85 | 1.71 | 1.28 | 0.04 | 1.34 | 1.40 | 1.77 | -0.03 | 1.383 | 0.545 | 70.16 | 7.7 |
| 12.8 | 1.94 | 1.81 | 1.39 | 0.04 | 1.35 | 1.26 | 1.57 | -0.02 | 1.400 | 0.497 | 64.48 | 7.0 |
| 12.9 | 2.12 | 2.10 | 1.55 | 0.04 | 1.36 | 1.23 | 1.68 | -0.03 | 1.469 | 0.485 | 63.42 | 7.4 |
| 13.0 | 2.40 | 2.49 | 1.55 | 0.07 | 1.51 | 1.37 | 1.72 | -0.02 | 1.546 | 0.495 | 65.22 | 8.5 |
| 13.1 | 2.37 | 2.38 | 1.60 | 0.06 | 1.85 | 1.79 | 1.59 | 0.02 | 1.558 | 0.559 | 74.28 | 9.2 |
| 13.2 | 2.26 | 2.53 | 2.02 | 0.02 | 2.04 | 1.81 | 1.69 | 0.03 | 1.611 | 0.573 | 76.62 | 9.8 |
| 13.3 | 2.12 | 2.62 | 1.86 | 0.01 | 2.13 | 2.22 | 1.90 | 0.02 | 1.618 | 0.644 | 86.83 | 11.0 |
| 13.5 | 2.21 | 1.97 | 1.99 | 0.02 | 2.43 | 2.55 | 2.60 | -0.02 | 1.630 | 0.775 | 106.00 | 13.3 |
| 14.0 | 1.61 | 1.49 | 1.33 | 0.03 | 3.06 | 3.17 | 1.92 | 0.11 | 1.512 | 0.899 | 127.62 | 14.9 |
| 14.5 | 0.51 | 0.97 | 1.52 | -0.10 | 2.29 | 2.57 | 1.90 | 0.03 | 1.317 | 0.856 | 125.83 | 14.1 |
| 15.0 | 0.47 | 0.63 | 0.45 | 0.00 | 2.09 | 1.79 | 2.50 | -0.04 | 1.163 | 0.914 | 138.94 | 15.5 |
| 15.5 | 1.10 | 1.00 | 0.58 | 0.05 | 1.80 | 1.77 | 1.55 | 0.02 | 1.188 | 0.719 | 112.91 | 10.6 |
| 16.0 | 1.13 | 1.03 | 0.79 | 0.03 | 1.73 | 1.77 | 1.37 | 0.03 | 1.200 | 0.676 | 109.62 | 9.4 |
| 16.5 | 1.00 | 0.99 | 1.02 | 0.01 | 1.90 | 1.88 | 1.99 | 0.00 | 1.259 | 0.764 | 127.69 | 11.4 |
| 17.0 | 0.79 | 0.84 | 0.55 | 0.01 | 2.48 | 2.47 | 1.84 | 0.05 | 1.246 | 0.908 | 156.52 | 15.1 |
| 17.5 | -0.02 | 0.26 | 0.23 | -0.02 | 1.91 | 1.80 | 1.58 | 0.03 | 0.981 | 0.898 | 159.23 | 17.0 |
| 18.0 | 0.35 | 0.45 | 0.40 | -0.01 | 1.95 | 1.64 | 1.38 | 0.05 | 1.025 | 0.807 | 147.28 | 13.7 |
| 18.5 | 0.09 | 0.14 | 0.42 | -0.03 | 1.47 | 1.41 | 1.01 | 0.04 | 0.874 | 0.743 | 139.24 | 13.9 |
| 19.0 | 0.11 | 0.08 | 0.81 | -0.06 | 1.22 | 1.30 | 1.18 | 0.00 | 0.899 | 0.687 | 132.32 | 12.8 |
| 19.5 | 0.20 | 0.20 | 0.69 | -0.04 | 1.03 | 1.09 | 1.17 | -0.01 | 0.872 | 0.631 | 124.65 | 11.3 |
| 20.0 | 0.37 | 0.32 | 0.81 | -0.03 | 1.20 | 1.20 | 2.03 | -0.08 | 1.015 | 0.727 | 147.47 | 12.0 |
| 20.5 | 0.44 | 0.35 | 0.52 | 0.00 | 1.17 | 1.19 | 1.98 | -0.07 | 0.987 | 0.733 | 152.32 | 12.0 |
| 21.0 | 0.30 | 0.32 | -0.37 | 0.06 | 1.14 | 1.20 | 1.39 | -0.02 | 0.815 | 0.762 | 162.28 | 16.2 |
| 21.5 | 0.53 | 0.57 | -0.04 | 0.05 | 1.14 | 1.03 | 0.93 | 0.02 | 0.851 | 0.608 | 132.41 | 11.6 |
| 22.0 | 0.04 | 0.12 | 0.16 | -0.01 | 1.40 | 1.44 | 0.84 | 0.04 | 0.818 | 0.749 | 167.11 | 15.4 |
| 22.5 | -0.22 | -0.21 | 0.10 | -0.03 | 0.96 | 0.91 | 0.90 | 0.00 | 0.641 | 0.722 | 164.55 | 20.4 |
| 23.0 | 0.00 | 0.06 | 0.22 | -0.02 | 0.71 | 0.67 | 0.83 | -0.01 | 0.646 | 0.570 | 132.77 | 15.2 |
| 23.5 | 0.17 | 0.14 | 0.13 | 0.01 | 0.73 | 0.62 | 0.80 | 0.00 | 0.661 | 0.541 | 128.77 | 13.4 |
| 24.0 | 0.17 | 0.14 | 0.16 | 0.00 | 0.64 | 0.68 | 0.82 | -0.02 | 0.666 | 0.535 | 130.08 | 13.0 |
| 24.5 | 0.33 | 0.26 | 0.11 | 0.02 | 0.72 | 0.61 | 0.76 | 0.00 | 0.695 | 0.501 | 124.53 | 11.2 |
| 25.0 | 0.10 | 0.12 | 0.14 | 0.00 | 0.56 | 0.66 | 0.61 | 0.00 | 0.610 | 0.501 | 127.05 | 14.2 |

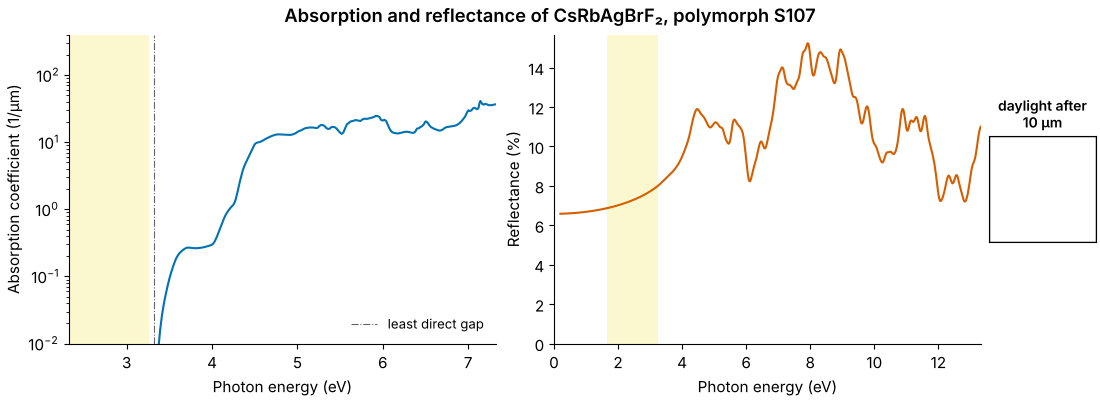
The absorption coefficient of the mean permittivity (left), and the reflectance face on as a mean over polarisations, smoothed by 0.05 eV (middle), moved up by 0.84 eV to HSE06's gap. Yellow marks the visible range. The square is the colour of daylight after 10 µm of the crystal, with no loss to reflection.

Daylight that has passed 10 µm of the crystal has the CIELAB coordinates L* 100, a* 0, b* 0, which is colourless. With no shift it has L* 99, a* -20, b* 54, which is yellow-green. Daylight and the eye are the CIE's standards, D65 and the observer of 1931. Excitons, which are left out, absorb below the gap, and so could colour it.

These are the most prominent peaks of the mean ε₂ between bands below 13 eV, after smoothing by 0.1 eV. The shares are those of the transitions within 0.25 eV of each, by the shells on which they start and end.

| Energy (eV) | ε₂ | Largest shares |
| --- | --- | --- |
| 5.82 | 1.38 | Ag d → Ag s 20%, Ag d → Br p 13% and Br p → Ag s 9% |
| 9.00 | 2.77 | Ag d → Cs d 11% |
| 10.90 | 2.19 | Ag d → Cs d 13% and F p → Cs d 11% |

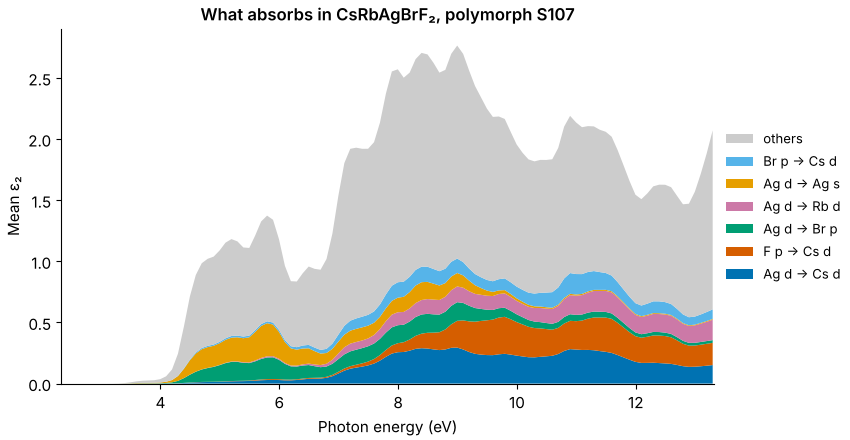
The mean ε₂, moved up by 0.84 eV to HSE06's gap, smoothed by 0.1 eV and split by the shells on which its transitions start and end. The shares are those at the coarser mesh's points, by the states' weights in the atoms' spheres.

#### Energy loss and films

A fast electron loses energy in proportion to −Im(1/ε), which peaks at a plasmon, where ε₁ passes through zero. A peak at which ε₁ stays far from zero comes from transitions between bands, and the main plasmon can lie above the range shown. Local fields, which are left out, move such peaks, and transitions above 30 eV count here only by their static part. The curve is highest near the end of its range, and isn't reliable there, since local fields can damp such a rise strongly and the calculated bands are running out.

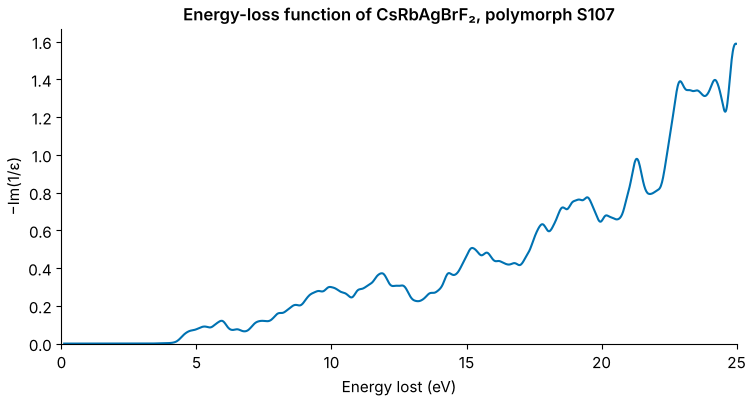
The loss function of the mean permittivity, as fast electrons would see it at small angles, moved up by 0.84 eV to HSE06's gap, smoothed by 0.1 eV.

| Peak (eV) | −Im(1/ε) | ε₁ there | ε₂ there |
| --- | --- | --- | --- |
| 21.30 | 0.98 | 0.13 | 0.93 |
| 24.20 | 1.40 | 0.17 | 0.65 |

A free-standing film of thickness d passes the share |(1 − r²) e^(iδ) / (1 − r² e^(2iδ))|² of the light, with r = (√ε − 1)/(√ε + 1) and δ = 2π √ε d/λ. The table gives it in %, for the mean permittivity.

| Wavelength (nm) | 50 nm | 200 nm | 1000 nm |
| --- | --- | --- | --- |
| 193 | 40.0 | 3.2 | 0.0 |
| 248 | 42.0 | 4.7 | 0.0 |
| 355 | 71.2 | 97.2 | 77.8 |
| 405 | 73.9 | 84.7 | 85.6 |
| 486 | 78.2 | 75.3 | 91.5 |
| 589 | 82.8 | 92.1 | 94.1 |
| 656 | 85.3 | 99.3 | 87.2 |
| 1064 | 93.3 | 79.8 | 90.7 |
| 1550 | 96.7 | 77.3 | 91.4 |
| 2500 | 98.7 | 85.4 | 80.4 |

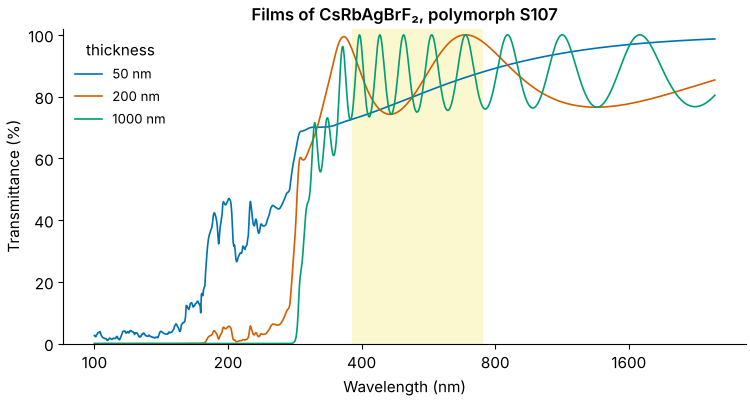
The transmittance of free-standing films of fine grains, with their interference fringes, moved up by 0.84 eV to HSE06's gap. Yellow marks the visible range.

#### Refractive index

Under the gap the principal indices are the roots of the tensor's eigenvalues, and the birefringence is the greatest less the least. The lattice's part, which lowers the index in the infrared, is left out.

| Wavelength (nm) | Least | Middle | Greatest | Mean | Birefringence |
| --- | --- | --- | --- | --- | --- |
| 405 | 1.674 | 1.814 | 1.832 | 1.773 | 0.158 |
| 486 | 1.656 | 1.778 | 1.793 | 1.742 | 0.137 |
| 589 | 1.645 | 1.756 | 1.770 | 1.724 | 0.124 |
| 656 | 1.641 | 1.748 | 1.761 | 1.716 | 0.120 |
| 1064 | 1.630 | 1.728 | 1.740 | 1.699 | 0.110 |
| 1550 | 1.627 | 1.722 | 1.734 | 1.694 | 0.107 |
| 2500 | 1.625 | 1.719 | 1.731 | 1.691 | 0.106 |
| 5000 | 1.624 | 1.718 | 1.729 | 1.690 | 0.105 |

The Abbe number is (n₅₈₉ − 1)/(n₄₈₆ − n₆₅₆) = 0.7235/0.02597 = 28. Infrared phonons and excitons, which are missing, would both lower it.

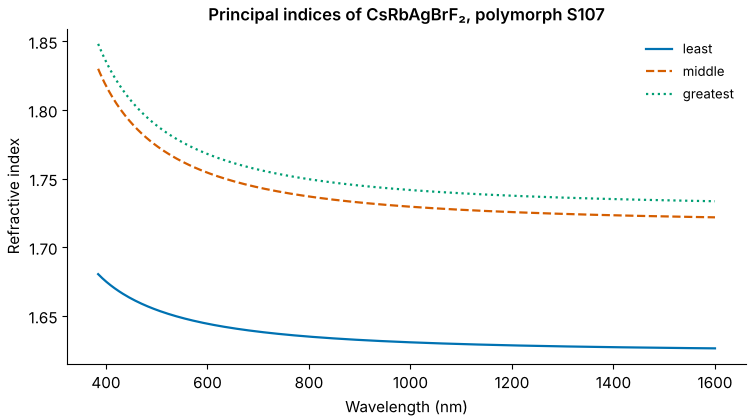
The three principal refractive indices where the crystal doesn't absorb by direct transitions, moved up by 0.84 eV to HSE06's gap. The lattice's part is left out.

Up to 2.49 eV the mean permittivity fits Sellmeier's form n² = 1.9490 + 0.9084 λ²/(λ² − 0.03942), with λ in µm, and misses by 4.6e-05 as a root mean square. From it come the group index, n − λ dn/dλ, and the dispersion of the group velocity, λ³/(2πc²) d²n/dλ². The lattice's part, which turns the dispersion negative in the infrared, is left out.

| Wavelength (nm) | Index | Group index | Dispersion (fs²/mm) |
| --- | --- | --- | --- |
| 589 | 1.724 | 1.801 | 276 |
| 656 | 1.717 | 1.776 | 230 |
| 1064 | 1.700 | 1.720 | 118 |
| 1550 | 1.695 | 1.704 | 76 |
| 2500 | 1.692 | 1.696 | 46 |

#### Excitons

The gap is indirect, so this is the exciton between the two band edges, and not the one that light makes directly. The band structure's run gave the edges' curvatures along x, y and z, as inverse masses in units of the free electron's: 1.218, 0.766, 0.031 for holes and 3.013, 3.391, 1.060 for electrons. Their means are 0.672 and 2.488, so the reduced mass is μ = 1/(0.672 + 2.488) = 0.316. With the electronic permittivity ε = 2.86, the hydrogen model binds an exciton by 13.606 eV × μ/ε² = 527 meV, at a radius of 0.529 Å × ε/μ = 4.8 Å. That radius is under 8 Å, the least at which the model is trusted here, so the number only says that the exciton is tightly bound.

#### As a solar absorber

A film of thickness d with a mirror behind it absorbs the share 1 − exp(−2αd) of each energy in the standard spectrum AM1.5G (ASTM G173, 1000 W/m²), which gives its short-circuit current J. Its dark current is taken as the emission of a perfect absorber with its gap of 3.3195 eV, without spin–orbit coupling, at 300 K: J₀ = 2πq (kT)³ (x² + 2x + 2) exp(−x)/(h³c²) = 7.87e-50 mA/cm², with q the electron's charge and x the gap over kT. So a weak edge lowers the current, and isn't allowed to raise the open-circuit voltage, V = kT ln(J/J₀ + 1)/q. The efficiency is the greatest power on the diode's curve, J × V × the fill factor, over the sunlight's. All the sunlight above the gap would give 0.8 mA/cm² and 2.2%, which is Shockley and Queisser's limit. Defects, reflection and transport are left out.

| Thickness (nm) | J (mA/cm²) | Share of the light above the gap (%) | V (V) | Fill factor | Efficiency (%) |
| --- | --- | --- | --- | --- | --- |
| 50 | 0.01 | 1 | 2.805 | 0.948 | 0.0 |
| 100 | 0.02 | 3 | 2.823 | 0.948 | 0.1 |
| 200 | 0.04 | 5 | 2.840 | 0.949 | 0.1 |
| 500 | 0.10 | 12 | 2.862 | 0.949 | 0.3 |
| 1000 | 0.17 | 22 | 2.878 | 0.949 | 0.5 |
| 2000 | 0.29 | 37 | 2.891 | 0.949 | 0.8 |
| 5000 | 0.45 | 58 | 2.903 | 0.949 | 1.2 |

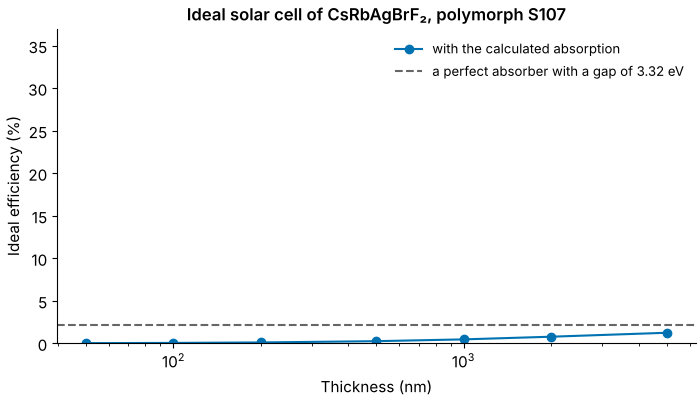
An ideal solar cell's efficiency against the film's thickness, with two passes of the light and a perfect absorber's dark current.

#### Error bars

Each value was found again from the coarser mesh's spectrum, and with the gap raised by its own error bar. Its error bar is the root of the sum of the two changes' squares. That covers the sampling of the Brillouin zone alone. The last column has each value with r²SCAN+rVV10's own gap, and so shows how much it hangs on the functional. Neither covers excitons, local fields or the lattice's motion.

|  | Finer mesh | Coarser mesh | Gap raised by its error bar | ± | With no shift |
| --- | --- | --- | --- | --- | --- |
| Mean electronic permittivity after the shift | 2.857 | 2.850 | 2.855 | 0.007 | 3.037 |
| Least principal permittivity | 2.636 | 2.631 | 2.635 | 0.005 | 2.770 |
| Greatest principal permittivity | 2.988 | 2.983 | 2.985 | 0.006 | 3.193 |
| Mean index at 589 nm | 1.7235 | 1.7212 | 1.7228 | 0.0025 | 1.7943 |
| Birefringence at 589 nm without local fields | 0.1245 | 0.1244 | 0.1242 | 0.0003 | 0.1586 |
| Abbe number | 27.9 | 28.1 | 28.0 | 0.3 | – |
| Energy at which absorption first reaches 1 per µm (eV) | 4.202 | 4.275 | 4.212 | 0.073 | 3.422 |
| Absorption 0.5 eV above the least direct gap (1/µm) | 0.26 | 0.29 | 0.26 | 0.02 | 0.20 |
| Absorption 1 eV above the least direct gap (1/µm) | 2.51 | 1.77 | 2.52 | 0.74 | 1.99 |
| Ideal solar efficiency of a 500 nm film (%) | 0.26 | 0.20 | 0.25 | 0.06 | 2.63 |
| Ideal solar efficiency of a 2 µm film (%) | 0.78 | 0.63 | 0.76 | 0.16 | 5.64 |
| Solar limit of a perfect absorber with the same gap (%) | 2.16 | 2.16 | 2.11 | 0.06 | 13.04 |
| Reflectance at 589 nm (%) | 7.06 | 7.03 | 7.05 | 0.04 | 8.09 |

The error bar of HSE06's gaps is the 0.0106 eV between its two meshes, and covers the mesh alone.

#### Limits

The shift rests on HSE06. Another hybrid can give another gap, which the error bars don't cover.

The exciton's radius is too small for the hydrogen model, so its binding is only a rough size.

Tetrahedra give too little absorption just above a light band's edge, and that converges slowly with the mesh. So the onset may be too high, and any thin film's efficiency too low, by more than their error bars.

Local fields differ between the axes, so they can change the birefringence by far more than its error bar here. A self-consistent response to a field includes them, and this spectrum doesn't.

```

mean index at 589 nm: 1.750, not 1.724 (2% more)
local fields are still left out, and the other values, tables and pictures keep the first bands
```

Further known sources of error: the limited number of empty bands.

## Carrier masses and polarons of CsRbAgBrF2 (S107)

The bands are VASP's, in r²SCAN, with a Hubbard U where the polymorph has one.

The values are those of state S130, which stands for the polymorph.

### The bands

The cell, in Å, is the one relaxed in r²SCAN+rVV10, with 12 atoms. Tensors below are in its Cartesian frame, directions in square brackets are the nearest short multiples of its vectors, within 8°, and k-points are fractions of its reciprocal vectors.

```
    3.8950     0.0000     0.3253
    0.0000     7.7683     0.0000
   -0.8377     0.0000     9.9211
```

The density was found in r²SCAN with spin–orbit coupling, in VASP, with plane waves to 500 eV on a 7×4×3 mesh. rVV10, which serves the forces, is left out. The last run stopped on the change in energy, with the density's residual still at 0.039.

VASP printed these iterations, with the energy, its change and the residuals:

```
       N       E                     dE             d eps       ncg     rms          rms(c)
DAV:   1    -0.190653342924E+03   -0.19065E+03   -0.16571E+01 29340   0.372E+01    0.620E+00
DAV:   2    -0.190136057840E+03    0.51729E+00   -0.31849E+00 26220   0.114E+01    0.404E+00
DAV:   3    -0.189449133935E+03    0.68692E+00   -0.16158E+00 32820   0.123E+01    0.286E+00
DAV:   4    -0.189383815007E+03    0.65319E-01   -0.26526E-01 25680   0.284E+00    0.259E+00
DAV:   5    -0.189254453537E+03    0.12936E+00   -0.80299E-02 32370   0.264E+00    0.156E+00
DAV:   6    -0.189125377423E+03    0.12908E+00   -0.13516E-01 27240   0.287E+00    0.133E+00
DAV:   7    -0.189074068230E+03    0.51309E-01   -0.11720E-01 29220   0.223E+00    0.583E+00
DAV:   8    -0.189072204091E+03    0.18641E-02   -0.24543E-02 30100   0.106E+00    0.617E+00
DAV:   9    -0.189070240975E+03    0.19631E-02   -0.48975E-03 32720   0.300E-01    0.632E+00
DAV:  10    -0.189069649835E+03    0.59114E-03   -0.30834E-03 28800   0.204E-01    0.402E+00
DAV:  11    -0.189071579194E+03   -0.19294E-02   -0.59404E-03 28590   0.327E-01    0.669E+00
DAV:  12    -0.189067738810E+03    0.38404E-02   -0.29761E-03 31250   0.647E-01    0.672E+00
DAV:  13    -0.189054108823E+03    0.13630E-01   -0.69055E-02 31040   0.224E+00    0.426E+00
DAV:  14    -0.189055788696E+03   -0.16799E-02   -0.16662E-02 26660   0.638E-01    0.684E+00
DAV:  15    -0.189054524124E+03    0.12646E-02   -0.19042E-02 28880   0.289E-01    0.534E+00
DAV:  16    -0.189054437575E+03    0.86549E-04   -0.21039E-03 23450   0.198E-01    0.507E+00
DAV:  17    -0.189054080335E+03    0.35724E-03   -0.31264E-03 29170   0.211E-01    0.534E+00
DAV:  18    -0.189054059971E+03    0.20364E-04   -0.46078E-04 22250   0.159E-01    0.485E+00
DAV:  19    -0.189053411544E+03    0.64843E-03   -0.38146E-03 28090   0.420E-01    0.459E+00
DAV:  20    -0.189053681936E+03   -0.27039E-03   -0.26597E-03 29160   0.252E-01    0.294E+00
DAV:  21    -0.189055247908E+03   -0.15660E-02   -0.10726E-02 30240   0.222E-01    0.804E+00
DAV:  22    -0.189054332661E+03    0.91525E-03   -0.11654E-03 23230   0.131E-01    0.676E+00
DAV:  23    -0.189053988363E+03    0.34430E-03   -0.10852E-03 24270   0.913E-02    0.435E+00
DAV:  24    -0.189054251739E+03   -0.26338E-03   -0.17042E-04 16370   0.535E-02    0.456E+00
DAV:  25    -0.189054542330E+03   -0.29059E-03   -0.29977E-04 20530   0.471E-02    0.550E+00
DAV:  26    -0.189054147382E+03    0.39495E-03   -0.17058E-04 18550   0.657E-02    0.488E+00
DAV:  27    -0.189053356956E+03    0.79043E-03   -0.13297E-03 27550   0.153E-01    0.265E+00
DAV:  28    -0.189053069979E+03    0.28698E-03   -0.17598E-03 25840   0.150E-01    0.369E+00
DAV:  29    -0.189053084981E+03   -0.15002E-04   -0.96767E-04 27090   0.130E-01    0.599E+00
DAV:  30    -0.189052978485E+03    0.10650E-03   -0.60831E-04 24000   0.129E-01    0.442E+00
DAV:  31    -0.189053242838E+03   -0.26435E-03   -0.39760E-03 30240   0.235E-01    0.204E+00
DAV:  32    -0.189053585714E+03   -0.34288E-03   -0.24764E-03 29460   0.226E-01    0.398E+00
DAV:  33    -0.189053339099E+03    0.24662E-03   -0.39207E-04 22240   0.965E-02    0.444E+00
DAV:  34    -0.189053293915E+03    0.45184E-04   -0.17730E-04 15320   0.545E-02    0.398E+00
DAV:  35    -0.189053323021E+03   -0.29106E-04   -0.60963E-04 17930   0.770E-02    0.337E+00
DAV:  36    -0.189053048375E+03    0.27465E-03   -0.10139E-03 24090   0.116E-01    0.169E+00
DAV:  37    -0.189053049734E+03   -0.13592E-05   -0.53915E-04 15200   0.655E-02    0.722E-01
DAV:  38    -0.189053055752E+03   -0.60181E-05   -0.54311E-05 11530   0.422E-02    0.386E-01
DAV:  39    -0.189053055740E+03    0.12245E-07   -0.95813E-06 10170   0.365E-02
   1 F= -.18905306E+03 E0= -.18905306E+03  d E =-.491458E-35  mag=     0.0000    -0.0000     0.0000
```

Transport needs the bands' slopes within a few kT of each edge, which a uniform mesh smooths over where a valley is narrow. So the levels were found on a 10×6×4 mesh, and its spacing was then halved, up to three times, wherever a band bends sharply near an edge. That gave 213 distinct k-points, 88 of them on the uniform mesh. 10 valence and 2 conduction bands come within 1.2 eV of the edges, and BoltzTraP2 fitted each by a Fourier series that reaches 172 Å in real space.

These are the levels in eV that VASP returned at the 160 k-points that come nearest to either edge, with the nearest first. V1 is the highest valence level and C1 the lowest conduction level.

| k | V3 | V2 | V1 | C1 | C2 |
| --- | --- | --- | --- | --- | --- |
| (0, 0.042, 0.312) | 0.3070 | 0.9841 | 0.9933 | 3.6256 | 3.6338 |
| (0, 0, 0) | 0.3275 | 0.9893 | 0.9893 | 3.5031 | 3.5031 |
| (0, 0, 0.5) | 0.2865 | 0.9932 | 0.9932 | 3.6687 | 3.6687 |
| (0, 0, 0.375) | 0.2919 | 0.9926 | 0.9926 | 3.6429 | 3.6430 |
| (0, 0.042, 0.25) | 0.3137 | 0.9833 | 0.9926 | 3.5936 | 3.6019 |
| (0, 0, 0.312) | 0.2986 | 0.9920 | 0.9920 | 3.6152 | 3.6152 |
| (0, 0.042, 0.188) | 0.3207 | 0.9826 | 0.9918 | 3.5624 | 3.5707 |
| (0, 0, 0.25) | 0.3062 | 0.9912 | 0.9912 | 3.5831 | 3.5832 |
| (0, 0.042, 0.125) | 0.3271 | 0.9820 | 0.9912 | 3.5366 | 3.5449 |
| (0.025, 0, 0.312) | 0.3087 | 0.9783 | 0.9911 | 3.6286 | 3.6384 |
| (0.025, 0, −0.312) | 0.3087 | 0.9783 | 0.9911 | 3.6286 | 3.6383 |
| (0, 0.042, 0.062) | 0.3314 | 0.9815 | 0.9908 | 3.5196 | 3.5279 |
| (0, 0.042, 0) | 0.3329 | 0.9814 | 0.9907 | 3.5137 | 3.5220 |
| (0, 0, 0.188) | 0.3141 | 0.9904 | 0.9905 | 3.5519 | 3.5520 |
| (0.025, 0, 0.25) | 0.3152 | 0.9775 | 0.9904 | 3.5967 | 3.6065 |
| (0.025, 0, −0.25) | 0.3153 | 0.9775 | 0.9904 | 3.5967 | 3.6064 |
| (0, 0, 0.125) | 0.3210 | 0.9898 | 0.9898 | 3.5261 | 3.5261 |
| (0.025, 0, −0.188) | 0.3220 | 0.9768 | 0.9898 | 3.5655 | 3.5753 |
| (0.025, 0, 0.188) | 0.3219 | 0.9768 | 0.9897 | 3.5656 | 3.5754 |
| (0, 0, 0.062) | 0.3258 | 0.9894 | 0.9894 | 3.5090 | 3.5090 |
| (0.025, 0, −0.125) | 0.3281 | 0.9761 | 0.9892 | 3.5397 | 3.5495 |
| (0, 0.083, 0.5) | 0.3149 | 0.9707 | 0.9891 | 3.7176 | 3.7340 |
| (0.025, 0, 0.125) | 0.3281 | 0.9761 | 0.9891 | 3.5397 | 3.5496 |
| (0.025, 0.042, 0.312) | 0.3165 | 0.9735 | 0.9891 | 3.6416 | 3.6544 |
| (0.025, 0.042, −0.312) | 0.3165 | 0.9735 | 0.9891 | 3.6416 | 3.6543 |
| (0.025, 0, 0.062) | 0.3323 | 0.9757 | 0.9888 | 3.5227 | 3.5326 |
| (0.025, 0, −0.062) | 0.3323 | 0.9757 | 0.9888 | 3.5227 | 3.5325 |
| (0.025, 0, 0) | 0.3338 | 0.9755 | 0.9887 | 3.5168 | 3.5267 |
| (0, 0.083, 0.375) | 0.3186 | 0.9701 | 0.9885 | 3.6920 | 3.7084 |
| (0.025, 0.042, −0.25) | 0.3223 | 0.9728 | 0.9885 | 3.6097 | 3.6224 |
| (0.025, 0.042, 0.25) | 0.3223 | 0.9728 | 0.9884 | 3.6097 | 3.6225 |
| (0.025, 0.042, 0.188) | 0.3284 | 0.9721 | 0.9878 | 3.5786 | 3.5914 |
| (0.025, 0.042, −0.188) | 0.3284 | 0.9721 | 0.9878 | 3.5786 | 3.5914 |
| (0, 0.083, 0.25) | 0.3288 | 0.9689 | 0.9873 | 3.6325 | 3.6489 |
| (0.025, 0.042, 0.125) | 0.3339 | 0.9715 | 0.9872 | 3.5529 | 3.5657 |
| (0.025, 0.042, −0.125) | 0.3340 | 0.9715 | 0.9872 | 3.5528 | 3.5656 |
| (0.025, 0.042, 0.062) | 0.3378 | 0.9710 | 0.9869 | 3.5359 | 3.5487 |
| (0.025, 0.042, −0.062) | 0.3378 | 0.9711 | 0.9869 | 3.5359 | 3.5487 |
| (0.025, 0.042, 0) | 0.3392 | 0.9709 | 0.9868 | 3.5300 | 3.5428 |
| (0, 0.083, 0.125) | 0.3399 | 0.9676 | 0.9860 | 3.5758 | 3.5922 |
| (0, 0.083, 0) | 0.3448 | 0.9671 | 0.9855 | 3.5530 | 3.5694 |
| (0.05, 0, 0.5) | 0.3146 | 0.9518 | 0.9765 | 3.7306 | 3.7500 |
| (0.05, 0, −0.375) | 0.3183 | 0.9512 | 0.9761 | 3.7051 | 3.7244 |
| (0.05, 0, 0.375) | 0.3183 | 0.9512 | 0.9760 | 3.7052 | 3.7245 |
| (0.05, 0, 0.25) | 0.3280 | 0.9500 | 0.9751 | 3.6460 | 3.6653 |
| (0.05, 0, −0.25) | 0.3280 | 0.9500 | 0.9751 | 3.6459 | 3.6652 |
| (0.05, 0, 0.125) | 0.3384 | 0.9487 | 0.9741 | 3.5896 | 3.6088 |
| (0.05, 0, −0.125) | 0.3384 | 0.9487 | 0.9741 | 3.5895 | 3.6087 |
| (0.05, 0, 0) | 0.3431 | 0.9482 | 0.9737 | 3.5669 | 3.5861 |
| (0.05, 0.083, 0.5) | 0.3361 | 0.9356 | 0.9647 | 3.7840 | 3.8090 |
| (0.05, 0.083, 0.375) | 0.3387 | 0.9351 | 0.9643 | 3.7587 | 3.7836 |
| (0.05, 0.083, −0.375) | 0.3387 | 0.9351 | 0.9643 | 3.7586 | 3.7835 |
| (0.05, 0.083, −0.25) | 0.3458 | 0.9339 | 0.9634 | 3.6997 | 3.7245 |
| (0.05, 0.083, 0.25) | 0.3457 | 0.9339 | 0.9633 | 3.6998 | 3.7246 |
| (0.05, 0.083, −0.125) | 0.3535 | 0.9328 | 0.9625 | 3.6436 | 3.6684 |
| (0.05, 0.083, 0.125) | 0.3535 | 0.9328 | 0.9624 | 3.6437 | 3.6685 |
| (0.05, 0.083, 0) | 0.3571 | 0.9323 | 0.9621 | 3.6211 | 3.6460 |
| (0, 0.167, 0.5) | 0.3447 | 0.9215 | 0.9576 | 3.8692 | 3.9010 |
| (0, 0.167, 0.375) | 0.3472 | 0.9211 | 0.9572 | 3.8440 | 3.8756 |
| (0, 0.167, 0.25) | 0.3539 | 0.9201 | 0.9561 | 3.7855 | 3.8169 |
| (0, 0.167, 0.125) | 0.3613 | 0.9191 | 0.9551 | 3.7300 | 3.7613 |
| (0, 0.167, 0) | 0.3647 | 0.9187 | 0.9547 | 3.7078 | 3.7391 |
| (0.05, 0.167, 0.5) | 0.3546 | 0.8886 | 0.9278 | 3.9351 | 3.9715 |
| (0.05, 0.167, 0.375) | 0.3563 | 0.8882 | 0.9274 | 3.9101 | 3.9463 |
| (0.05, 0.167, −0.375) | 0.3563 | 0.8882 | 0.9274 | 3.9100 | 3.9462 |
| (0.05, 0.167, 0.25) | 0.3608 | 0.8872 | 0.9266 | 3.8521 | 3.8880 |
| (0.05, 0.167, −0.25) | 0.3608 | 0.8873 | 0.9266 | 3.8520 | 3.8879 |
| (0.05, 0.167, −0.125) | 0.3661 | 0.8864 | 0.9259 | 3.7971 | 3.8328 |
| (0.05, 0.167, 0.125) | 0.3661 | 0.8864 | 0.9258 | 3.7971 | 3.8329 |
| (0.05, 0.167, 0) | 0.3687 | 0.8861 | 0.9256 | 3.7751 | 3.8108 |
| (0.1, 0, 0.5) | 0.3365 | 0.8617 | 0.9065 | 3.9196 | 3.9563 |
| (0.1, 0, −0.375) | 0.3381 | 0.8613 | 0.9064 | 3.8949 | 3.9313 |
| (0.1, 0, 0.375) | 0.3381 | 0.8613 | 0.9063 | 3.8950 | 3.9315 |
| (0.1, 0, −0.25) | 0.3427 | 0.8605 | 0.9061 | 3.8376 | 3.8738 |
| (0.1, 0, 0.25) | 0.3426 | 0.8604 | 0.9060 | 3.8379 | 3.8740 |
| (0.1, 0, −0.125) | 0.3479 | 0.8597 | 0.9058 | 3.7834 | 3.8193 |
| (0.1, 0, 0) | 0.3505 | 0.8594 | 0.9057 | 3.7618 | 3.7976 |
| (0.1, 0, 0.125) | 0.3479 | 0.8597 | 0.9057 | 3.7836 | 3.8195 |
| (0, 0.25, 0.5) | 0.3544 | 0.8461 | 0.8989 | 4.0943 | 4.1397 |
| (0, 0.25, 0.375) | 0.3559 | 0.8457 | 0.8986 | 4.0699 | 4.1149 |
| (0, 0.25, 0.25) | 0.3600 | 0.8449 | 0.8977 | 4.0136 | 4.0579 |
| (0, 0.25, 0.125) | 0.3647 | 0.8442 | 0.8969 | 3.9605 | 4.0043 |
| (0, 0.25, 0) | 0.3669 | 0.8439 | 0.8966 | 3.9393 | 3.9830 |
| (0.1, 0.083, −0.375) | 0.3479 | 0.8460 | 0.8914 | 3.9470 | 3.9862 |
| (0.1, 0.083, 0.375) | 0.3478 | 0.8460 | 0.8913 | 3.9471 | 3.9864 |
| (0.1, 0.083, 0.25) | 0.3513 | 0.8451 | 0.8910 | 3.8901 | 3.9290 |
| (0.1, 0.083, −0.25) | 0.3514 | 0.8452 | 0.8910 | 3.8899 | 3.9288 |
| (0.1, 0.083, −0.125) | 0.3556 | 0.8444 | 0.8908 | 3.8359 | 3.8745 |
| (0.1, 0.083, 0) | 0.3576 | 0.8441 | 0.8907 | 3.8144 | 3.8529 |
| (0.1, 0.083, 0.125) | 0.3556 | 0.8444 | 0.8907 | 3.8361 | 3.8747 |
| (0.5, 0, 0.5) | 0.3788 | 0.8813 | 0.8813 | 4.5113 | 4.5113 |
| (0.5, 0, 0.25) | 0.3901 | 0.8764 | 0.8764 | 4.4779 | 4.4779 |
| (0.5, 0, 0) | 0.4024 | 0.8716 | 0.8716 | 4.4462 | 4.4462 |
| (0.05, 0.25, 0.5) | 0.3572 | 0.8135 | 0.8648 | 4.1574 | 4.2057 |
| (0.05, 0.25, 0.375) | 0.3580 | 0.8132 | 0.8645 | 4.1331 | 4.1810 |
| (0.05, 0.25, −0.375) | 0.3581 | 0.8132 | 0.8645 | 4.1331 | 4.1809 |
| (0.05, 0.25, 0.25) | 0.3604 | 0.8124 | 0.8638 | 4.0772 | 4.1242 |
| (0.05, 0.25, −0.25) | 0.3604 | 0.8125 | 0.8638 | 4.0771 | 4.1241 |
| (0.05, 0.25, −0.125) | 0.3636 | 0.8118 | 0.8632 | 4.0244 | 4.0709 |
| (0.05, 0.25, 0.125) | 0.3635 | 0.8118 | 0.8631 | 4.0244 | 4.0710 |
| (0.05, 0.25, 0) | 0.3650 | 0.8115 | 0.8629 | 4.0034 | 4.0498 |
| (0.5, 0.167, 0.5) | 0.4043 | 0.8368 | 0.8614 | 4.5522 | 4.5656 |
| (0.5, 0.167, 0.25) | 0.4142 | 0.8329 | 0.8583 | 4.5195 | 4.5330 |
| (0.5, 0.167, 0) | 0.4248 | 0.8291 | 0.8553 | 4.4883 | 4.5019 |
| (0.1, 0.167, 0.5) | 0.3493 | 0.8009 | 0.8471 | 4.1174 | 4.1638 |
| (0.4, 0, 0.5) | 0.4327 | 0.7997 | 0.8471 | 4.7177 | 4.7269 |
| (0.1, 0.167, 0.25) | 0.3523 | 0.7997 | 0.8466 | 4.0366 | 4.0821 |
| (0.1, 0.167, −0.25) | 0.3524 | 0.7998 | 0.8466 | 4.0364 | 4.0819 |
| (0.1, 0.167, 0) | 0.3569 | 0.7987 | 0.8463 | 3.9622 | 4.0071 |
| (0.4, 0, 0.25) | 0.4413 | 0.7960 | 0.8433 | 4.6837 | 4.6934 |
| (0.4, 0, −0.25) | 0.4413 | 0.7960 | 0.8433 | 4.6838 | 4.6936 |
| (0.4, 0, 0) | 0.4507 | 0.7924 | 0.8396 | 4.6516 | 4.6617 |
| (0, 0.333, 0.5) | 0.3769 | 0.7464 | 0.8154 | 4.3587 | 4.4151 |
| (0, 0.333, 0.25) | 0.3740 | 0.7454 | 0.8143 | 4.2839 | 4.3383 |
| (0, 0.333, 0) | 0.3713 | 0.7447 | 0.8133 | 4.2155 | 4.2686 |
| (0.4, 0.167, 0.5) | 0.4020 | 0.7655 | 0.8085 | 4.7530 | 4.7703 |
| (0.4, 0.167, 0.25) | 0.4089 | 0.7629 | 0.8062 | 4.7200 | 4.7376 |
| (0.4, 0.167, −0.25) | 0.4089 | 0.7629 | 0.8062 | 4.7201 | 4.7378 |
| (0.15, 0, 0) | 0.3570 | 0.7460 | 0.8061 | 4.0478 | 4.0961 |
| (0.15, 0, −0.125) | 0.3575 | 0.7461 | 0.8060 | 4.0677 | 4.1163 |
| (0.15, 0, 0.125) | 0.3575 | 0.7461 | 0.8059 | 4.0680 | 4.1165 |
| (0.15, 0, −0.25) | 0.3587 | 0.7465 | 0.8056 | 4.1179 | 4.1671 |
| (0.15, 0, 0.25) | 0.3588 | 0.7464 | 0.8055 | 4.1182 | 4.1674 |
| (0.15, 0, 0.375) | 0.3602 | 0.7469 | 0.8053 | 4.1713 | 4.2214 |
| (0.15, 0, −0.375) | 0.3602 | 0.7469 | 0.8053 | 4.1711 | 4.2212 |
| (0.4, 0.167, 0) | 0.4167 | 0.7604 | 0.8040 | 4.6887 | 4.7067 |
| (0.15, 0.083, 0) | 0.3453 | 0.7310 | 0.7900 | 4.0960 | 4.1459 |
| (0.15, 0.083, −0.125) | 0.3456 | 0.7312 | 0.7899 | 4.1159 | 4.1660 |
| (0.15, 0.083, 0.125) | 0.3455 | 0.7311 | 0.7898 | 4.1161 | 4.1662 |
| (0.15, 0.083, −0.25) | 0.3464 | 0.7316 | 0.7895 | 4.1659 | 4.2167 |
| (0.15, 0.083, 0.25) | 0.3463 | 0.7315 | 0.7894 | 4.1662 | 4.2170 |
| (0.15, 0.083, 0.375) | 0.3475 | 0.7320 | 0.7892 | 4.2193 | 4.2710 |
| (0.15, 0.083, −0.375) | 0.3475 | 0.7320 | 0.7892 | 4.2190 | 4.2708 |
| (0.5, 0.333, 0.5) | 0.4730 | 0.7182 | 0.7601 | 4.8135 | 4.8325 |
| (0.5, 0.333, 0.25) | 0.4787 | 0.7160 | 0.7592 | 4.7810 | 4.8006 |
| (0.5, 0.333, 0) | 0.4848 | 0.7138 | 0.7583 | 4.7501 | 4.7702 |
| (0, 0.417, 0.5) | 0.4759 | 0.6271 | 0.7117 | 4.6324 | 4.6963 |
| (0, 0.417, 0.375) | 0.4753 | 0.6268 | 0.7114 | 4.6129 | 4.6759 |
| (0, 0.417, 0.25) | 0.4741 | 0.6262 | 0.7106 | 4.5680 | 4.6292 |
| (0, 0.417, 0.125) | 0.4729 | 0.6257 | 0.7099 | 4.5260 | 4.5856 |
| (0, 0.417, 0) | 0.4724 | 0.6256 | 0.7096 | 4.5092 | 4.5683 |
| (0.2, 0, 0) | 0.4491 | 0.6374 | 0.7037 | 4.3811 | 4.4374 |
| (0.2, 0, −0.25) | 0.4513 | 0.6371 | 0.7022 | 4.4416 | 4.4995 |
| (0.2, 0, 0.25) | 0.4513 | 0.6370 | 0.7021 | 4.4420 | 4.4999 |
| (0.2, 0, 0.5) | 0.4537 | 0.6369 | 0.7009 | 4.5079 | 4.5681 |
| (0.3, 0, 0.5) | 0.5357 | 0.6052 | 0.6890 | 5.1204 | 5.1850 |
| (0.3, 0, 0.25) | 0.5397 | 0.6037 | 0.6868 | 5.0913 | 5.1535 |
| (0.3, 0, −0.25) | 0.5398 | 0.6037 | 0.6868 | 5.0907 | 5.1529 |
| (0.3, 0, 0) | 0.5443 | 0.6022 | 0.6847 | 5.0631 | 5.1233 |
| (0.1, 0.333, 0.5) | 0.3191 | 0.6282 | 0.6810 | 4.5784 | 4.6416 |
| (0.1, 0.333, 0.25) | 0.3187 | 0.6271 | 0.6803 | 4.5049 | 4.5657 |
| (0.1, 0.333, −0.25) | 0.3188 | 0.6272 | 0.6803 | 4.5048 | 4.5656 |
| (0.1, 0.333, 0) | 0.3196 | 0.6262 | 0.6798 | 4.4381 | 4.4974 |
| (0.4, 0.333, 0.5) | 0.3896 | 0.6430 | 0.6768 | 4.9919 | 5.0139 |
| (0.4, 0.333, −0.25) | 0.3942 | 0.6416 | 0.6765 | 4.9587 | 4.9815 |
| (0.4, 0.333, 0.25) | 0.3942 | 0.6416 | 0.6764 | 4.9585 | 4.9813 |
| (0.4, 0.333, 0) | 0.3993 | 0.6402 | 0.6762 | 4.9271 | 4.9506 |
| (0.05, 0.417, 0.5) | 0.4328 | 0.5944 | 0.6718 | 4.6872 | 4.7526 |
| (0.05, 0.417, 0.375) | 0.4321 | 0.5942 | 0.6715 | 4.6677 | 4.7321 |
| (0.05, 0.417, −0.375) | 0.4321 | 0.5942 | 0.6715 | 4.6677 | 4.7321 |

BoltzTraP2 returned 0.9933 eV for the valence band's top and 3.5031 eV for the conduction band's bottom. Their difference is a gap of 2.510 eV, against 2.475 eV in the run that relaxed the cell, which had rVV10 and other settings, and no spin–orbit coupling. A semilocal gap is too narrow, and a hybrid functional widens it by mixing in exact exchange. In separate runs in our DFT code, the dielectric-dependent hybrid of r²SCAN made this state's gap 2.628 eV wider than r²SCAN did, so for transport the two sides were moved that much further apart. That matters only for carriers that heat excites across it, and leaves the masses as they are.

A series can swing between its points, so 28 further k-points beside the edges were calculated and kept out of the fit:

| k | V1 calculated | V1 fitted | C1 calculated | C1 fitted |
| --- | --- | --- | --- | --- |
| (−0.003, 0.007, 0.018) | 0.9902 | 0.9895 | 3.5034 | 3.5040 |
| (0.016, −0.019, 0.013) | 0.9904 | 0.9898 | 3.5101 | 3.5106 |
| (0.01, 0.047, −0.048) | 0.9899 | 0.9900 | 3.5231 | 3.5231 |
| (0.041, −0.038, −0.088) | 0.9789 | 0.9790 | 3.5674 | 3.5674 |
| (−0.003, 0.007, 0.268) | 0.9924 | 0.9916 | 3.5922 | 3.5927 |
| (0.016, −0.019, 0.263) | 0.9924 | 0.9918 | 3.5966 | 3.5970 |
| (0.01, 0.047, 0.202) | 0.9911 | 0.9912 | 3.5754 | 3.5753 |
| (0.041, −0.038, 0.162) | 0.9793 | 0.9795 | 3.5928 | 3.5928 |
| (−0.003, 0.007, −0.482) | 0.9941 | 0.9932 | 3.6679 | 3.6686 |
| (0.016, −0.019, −0.487) | 0.9941 | 0.9921 | 3.6749 | 3.6766 |
| (0.01, 0.047, 0.452) | 0.9935 | 0.9920 | 3.6809 | 3.6823 |
| (0.041, −0.038, 0.412) | 0.9814 | 0.9808 | 3.7069 | 3.7076 |
| (−0.003, 0.174, 0.018) | 0.9507 | 0.9508 | 3.7258 | 3.7257 |
| (0.016, 0.148, 0.013) | 0.9613 | 0.9613 | 3.6720 | 3.6720 |
| (0.01, 0.214, −0.048) | 0.9239 | 0.9240 | 3.8373 | 3.8372 |
| (0.041, 0.129, −0.088) | 0.9544 | 0.9549 | 3.6832 | 3.6825 |
| (−0.003, 0.174, 0.268) | 0.9522 | 0.9523 | 3.8118 | 3.8116 |
| (0.016, 0.148, 0.263) | 0.9629 | 0.9629 | 3.7565 | 3.7565 |
| (0.01, 0.214, 0.202) | 0.9247 | 0.9247 | 3.8870 | 3.8870 |
| (0.041, 0.129, 0.162) | 0.9548 | 0.9551 | 3.7083 | 3.7075 |
| (−0.003, 0.174, −0.482) | 0.9535 | 0.9535 | 3.8858 | 3.8858 |
| (0.016, 0.148, −0.487) | 0.9643 | 0.9645 | 3.8336 | 3.8334 |
| (0.01, 0.214, 0.452) | 0.9263 | 0.9262 | 3.9884 | 3.9886 |
| (0.041, 0.129, 0.412) | 0.9566 | 0.9571 | 3.8210 | 3.8203 |
| (0.097, 0.007, 0.018) | 0.9107 | 0.9105 | 3.7484 | 3.7483 |
| (0.116, −0.019, 0.013) | 0.8757 | 0.8762 | 3.8469 | 3.8485 |
| (0.11, 0.047, −0.048) | 0.8830 | 0.8834 | 3.8316 | 3.8326 |
| (0.141, −0.038, −0.088) | 0.8219 | 0.8225 | 4.0116 | 4.0130 |

Over all the bands, weighted by how near each level is to its edge, the root mean square miss is 0.7 meV. The series doesn't overshoot the calculated edges.

### Valleys and band edges

A valley is a minimum of a band's distance from the gap. Minima with a barrier of under 15 meV between them count as one valley, which is placed at a point of symmetry if it holds one, and its depth is that of its lowest point. These lie within 0.3 eV of their edge. Copies are those that symmetry makes, less any that are joined in that way, and more copies or bands hold more carriers at the same energy. Each band here holds one electron to a cell, since the two spins are counted apart.

| Carriers | k | Depth (eV) | Copies | Bands |
| --- | --- | --- | --- | --- |
| holes | (0, 0, 0.5) | 0.000 | 1 | 2 |
| holes | (0.5, 0, 0.5) | 0.112 | 1 | 2 |
| electrons | (0, 0, 0) | 0.000 | 1 | 2 |

The highest valence band is 0.73 eV wide among the calculated points, and the lowest conduction band 2.06 eV.

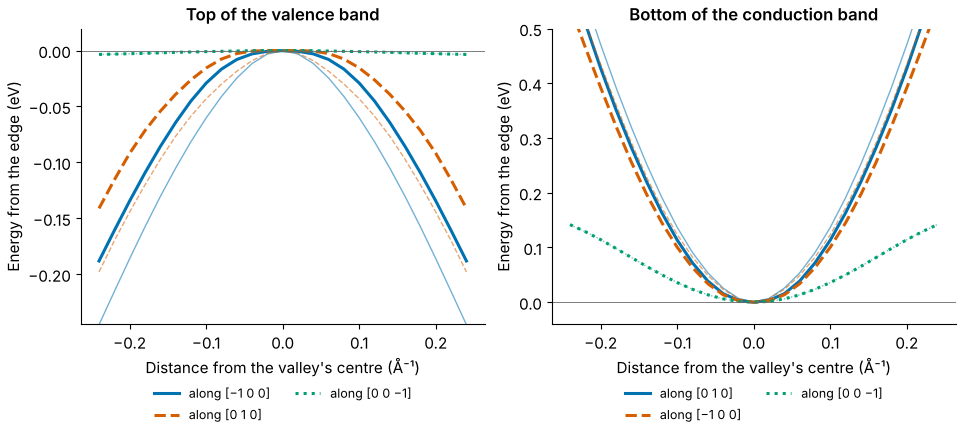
The interpolated bands of CsRbAgBrF2 (S107) near each edge, in r²SCAN with spin–orbit coupling, along the three principal axes of that side's conductivity. Thick lines are the band at the edge, and thin ones any of the next three that come into view. The two panels have their own scales.

The band at the holes' edge, in eV from that edge, through k = (0, 0, 0.5):

| Distance (Å⁻¹) | Along [−1 0 0] | Along [0 1 0] | Along [0 0 −1] |
| --- | --- | --- | --- |
| −0.24 | −0.1881 | −0.1411 | −0.0035 |
| −0.22 | −0.1609 | −0.1156 | −0.0032 |
| −0.20 | −0.1345 | −0.0919 | −0.0028 |
| −0.18 | −0.1094 | −0.0716 | −0.0025 |
| −0.16 | −0.0859 | −0.0543 | −0.0021 |
| −0.14 | −0.0644 | −0.0392 | −0.0016 |
| −0.12 | −0.0452 | −0.0263 | −0.0013 |
| −0.10 | −0.0291 | −0.0156 | −0.0010 |
| −0.08 | −0.0166 | −0.0076 | −0.0007 |
| −0.06 | −0.0080 | −0.0027 | −0.0004 |
| −0.04 | −0.0030 | −0.0005 | −0.0001 |
| −0.02 | −0.0007 | 0.0000 | 0.0000 |
| 0.00 | −0.0001 | −0.0001 | −0.0001 |
| 0.02 | −0.0007 | 0.0000 | 0.0000 |
| 0.04 | −0.0030 | −0.0005 | −0.0001 |
| 0.06 | −0.0080 | −0.0027 | −0.0004 |
| 0.08 | −0.0166 | −0.0076 | −0.0007 |
| 0.10 | −0.0291 | −0.0156 | −0.0010 |
| 0.12 | −0.0452 | −0.0263 | −0.0013 |
| 0.14 | −0.0644 | −0.0392 | −0.0016 |
| 0.16 | −0.0859 | −0.0543 | −0.0021 |
| 0.18 | −0.1094 | −0.0716 | −0.0025 |
| 0.20 | −0.1345 | −0.0919 | −0.0028 |
| 0.22 | −0.1609 | −0.1156 | −0.0032 |
| 0.24 | −0.1881 | −0.1411 | −0.0035 |

Its rise is its mean move away from the gap at ±0.04 Å⁻¹, and a parabola has m/mₑ = 3.81 eV Å² × k² over that rise. These masses are the fitted series' at this one point, and the next section's average over all the warm carriers. A rise that is smaller than the fit's miss of 0.7 meV gives only a rough one.

| Along | Rise (meV) | Mass (mₑ) |
| --- | --- | --- |
| [−1 0 0] | 2.90 | 2.1 |
| [0 1 0] | 0.40 | 15 |
| [0 0 −1] | 0.00 | flat |

The band at the electrons' edge, in eV from that edge, through k = (0, 0, 0):

| Distance (Å⁻¹) | Along [0 1 0] | Along [−1 0 0] | Along [0 0 −1] |
| --- | --- | --- | --- |
| −0.24 | 0.5939 | 0.5404 | 0.1418 |
| −0.22 | 0.5094 | 0.4655 | 0.1289 |
| −0.20 | 0.4274 | 0.3922 | 0.1143 |
| −0.18 | 0.3520 | 0.3218 | 0.0983 |
| −0.16 | 0.2831 | 0.2563 | 0.0818 |
| −0.14 | 0.2201 | 0.1972 | 0.0655 |
| −0.12 | 0.1633 | 0.1452 | 0.0500 |
| −0.10 | 0.1136 | 0.1005 | 0.0359 |
| −0.08 | 0.0718 | 0.0632 | 0.0236 |
| −0.06 | 0.0387 | 0.0338 | 0.0135 |
| −0.04 | 0.0156 | 0.0136 | 0.0061 |
| −0.02 | 0.0034 | 0.0029 | 0.0015 |
| 0.00 | 0.0000 | 0.0000 | 0.0000 |
| 0.02 | 0.0034 | 0.0029 | 0.0015 |
| 0.04 | 0.0156 | 0.0136 | 0.0061 |
| 0.06 | 0.0387 | 0.0338 | 0.0135 |
| 0.08 | 0.0718 | 0.0632 | 0.0236 |
| 0.10 | 0.1136 | 0.1005 | 0.0359 |
| 0.12 | 0.1633 | 0.1452 | 0.0500 |
| 0.14 | 0.2201 | 0.1972 | 0.0655 |
| 0.16 | 0.2831 | 0.2563 | 0.0818 |
| 0.18 | 0.3520 | 0.3218 | 0.0983 |
| 0.20 | 0.4274 | 0.3922 | 0.1143 |
| 0.22 | 0.5094 | 0.4655 | 0.1289 |
| 0.24 | 0.5939 | 0.5404 | 0.1418 |

Its rises and masses are found in the same way.

| Along | Rise (meV) | Mass (mₑ) |
| --- | --- | --- |
| [0 1 0] | 15.60 | 0.39 |
| [−1 0 0] | 13.60 | 0.45 |
| [0 0 −1] | 6.10 | 1.0 |

### Effective masses

The mass that counts for conduction averages over every valley and band that the carriers occupy. With one time τ between collisions, σ = ne²τ/m, so the calculated σ/τ and n give the tensor 1/m without any knowledge of τ.

For holes at 300 K, BoltzTraP2 returned these densities and conductivities, with σ/τ in 10¹⁶ S/(m s):

| Fermi level into the band (eV) | Holes per cm³ | xx | xy | xz | yy | yz | zz |
| --- | --- | --- | --- | --- | --- | --- | --- |
| −0.240 | 1.11×10¹⁶ | 0.0341 | 0.0000 | 0.0028 | 0.0234 | 0.0000 | 0.0003 |
| −0.220 | 2.41×10¹⁶ | 0.0740 | 0.0000 | 0.0062 | 0.0509 | 0.0000 | 0.0006 |
| −0.200 | 5.22×10¹⁶ | 0.1605 | 0.0000 | 0.0134 | 0.1103 | 0.0000 | 0.0013 |
| −0.180 | 1.13×10¹⁷ | 0.3479 | 0.0000 | 0.0290 | 0.2390 | 0.0000 | 0.0028 |
| −0.160 | 2.45×10¹⁷ | 0.7537 | 0.0000 | 0.0629 | 0.5179 | 0.0000 | 0.0060 |
| −0.140 | 5.31×10¹⁷ | 1.6318 | 0.0000 | 0.1361 | 1.1214 | 0.0000 | 0.0129 |
| −0.120 | 1.15×10¹⁸ | 3.5281 | 0.0000 | 0.2943 | 2.4249 | 0.0000 | 0.0280 |
| −0.100 | 2.47×10¹⁸ | 7.6055 | 0.0000 | 0.6345 | 5.2280 | 0.0000 | 0.0602 |
| −0.080 | 5.30×10¹⁸ | 16.2919 | 0.0000 | 1.3592 | 11.2030 | 0.0000 | 0.1289 |
| −0.060 | 1.12×10¹⁹ | 34.4461 | 0.0000 | 2.8738 | 23.7038 | 0.0000 | 0.2717 |
| −0.040 | 2.31×10¹⁹ | 70.9703 | 0.0000 | 5.9212 | 48.9118 | 0.0000 | 0.5567 |
| −0.020 | 4.54×10¹⁹ | 139.5250 | 0.0000 | 11.6419 | 96.4517 | 0.0000 | 1.0843 |
| 0.000 | 8.30×10¹⁹ | 254.8700 | 0.0000 | 21.2685 | 177.1850 | 0.0000 | 1.9561 |

Between those rows, the 1.0×10¹⁷ holes per cm³ of a net doping of 10¹⁷ have this σ/τ, in the same unit:

```
    0.3074     0.0000     0.0256
    0.0000     0.2112     0.0000
    0.0256     0.0000     0.0024
```

Dividing by ne²/mₑ = 0.2818, also in that unit, gives 1/m in 1/mₑ:

```
    1.091     0.000     0.091
    0.000     0.750     0.000
    0.091     0.000     0.009
```

Its principal masses are 0.91 along [1 0 0], 1.3 along [0 1 0] and over 30 along [0 0 1]. The conductivity mass of grains side by side is their harmonic mean, 1.62 mₑ. The Fermi level lies 0.183 eV from the edge, inside the gap, where one parabolic band of free electrons would hold 2.10×10¹⁶ per cm³. The density-of-states mass is therefore (1.00×10¹⁷/2.10×10¹⁶)^(2/3) = 2.83 mₑ.

With four different tenths of the k-points left out of the fit, though never the two at the edges, the conductivity mass is 1.623, 1.621, 1.623 and 1.620. Its largest change, 0.0028 mₑ, is taken as the error from the sampling.

For electrons at 300 K, BoltzTraP2 returned these densities and conductivities, with σ/τ in 10¹⁶ S/(m s):

| Fermi level into the band (eV) | Electrons per cm³ | xx | xy | xz | yy | yz | zz |
| --- | --- | --- | --- | --- | --- | --- | --- |
| −0.170 | 1.17×10¹⁶ | 0.0963 | 0.0000 | 0.0057 | 0.1083 | 0.0000 | 0.0283 |
| −0.150 | 2.54×10¹⁶ | 0.2086 | 0.0000 | 0.0124 | 0.2347 | 0.0000 | 0.0613 |
| −0.130 | 5.49×10¹⁶ | 0.4516 | 0.0000 | 0.0268 | 0.5082 | 0.0000 | 0.1328 |
| −0.110 | 1.19×10¹⁷ | 0.9764 | 0.0000 | 0.0580 | 1.0986 | 0.0000 | 0.2870 |
| −0.090 | 2.56×10¹⁷ | 2.1045 | 0.0000 | 0.1251 | 2.3679 | 0.0000 | 0.6182 |
| −0.070 | 5.48×10¹⁷ | 4.5066 | 0.0000 | 0.2679 | 5.0705 | 0.0000 | 1.3221 |
| −0.050 | 1.16×10¹⁸ | 9.5239 | 0.0000 | 0.5668 | 10.7152 | 0.0000 | 2.7870 |
| −0.030 | 2.39×10¹⁸ | 19.6205 | 0.0000 | 1.1699 | 22.0734 | 0.0000 | 5.7126 |
| −0.010 | 4.71×10¹⁸ | 38.6669 | 0.0000 | 2.3137 | 43.4976 | 0.0000 | 11.1520 |
| +0.010 | 8.70×10¹⁸ | 71.3424 | 0.0000 | 4.2943 | 80.2527 | 0.0000 | 20.2476 |
| +0.030 | 1.49×10¹⁹ | 121.4590 | 0.0000 | 7.3770 | 136.6350 | 0.0000 | 33.6301 |
| +0.050 | 2.34×10¹⁹ | 190.6840 | 0.0000 | 11.7279 | 214.5300 | 0.0000 | 50.9967 |
| +0.070 | 3.45×10¹⁹ | 278.9440 | 0.0000 | 17.4394 | 313.8730 | 0.0000 | 71.2583 |
| +0.090 | 4.79×10¹⁹ | 385.6290 | 0.0000 | 24.5939 | 434.0340 | 0.0000 | 92.9250 |
| +0.110 | 6.39×10¹⁹ | 510.4270 | 0.0000 | 33.2992 | 574.6930 | 0.0000 | 114.3540 |
| +0.130 | 8.23×10¹⁹ | 653.4190 | 0.0000 | 43.6912 | 735.8710 | 0.0000 | 133.8930 |

Between those rows, the 1.0×10¹⁷ electrons per cm³ of a net doping of 10¹⁷ have this σ/τ, in the same unit:

```
    0.8226     0.0000     0.0489
    0.0000     0.9256     0.0000
    0.0489     0.0000     0.2418
```

Dividing by ne²/mₑ = 0.2818, also in that unit, gives 1/m in 1/mₑ:

```
    2.919     0.000     0.173
    0.000     3.284     0.000
    0.173     0.000     0.858
```

Its principal masses are 0.30 along [0 1 0], 0.34 along [1 0 0] and 1.2 along [0 0 1]. The conductivity mass of grains side by side is their harmonic mean, 0.425 mₑ. The Fermi level lies 0.114 eV from the edge, inside the gap, where one parabolic band of free electrons would hold 2.99×10¹⁷ per cm³. The density-of-states mass is therefore (1.00×10¹⁷/2.99×10¹⁷)^(2/3) = 0.482 mₑ.

With four different tenths of the k-points left out of the fit, though never the two at the edges, the conductivity mass is 0.4257, 0.4253, 0.4253 and 0.4254. Its largest change, 8.6×10⁻⁴ mₑ, is taken as the error from the sampling. BoltzTraP2's four fits and sums, for both carriers, took 18 s on 4 CPUs (Intel Xeon).

Hotter carriers reach further from the edge, where a band is no longer a parabola and other valleys begin:

| Carriers | T (K) | Lightest | Middle | Heaviest | Conductivity mass | Density-of-states mass |
| --- | --- | --- | --- | --- | --- | --- |
| holes | 300 | 0.910 | 1.33 | over 30 | 1.62 | 2.83 |
| holes | 600 | 1.01 | 1.37 | over 30 | 1.74 | 2.49 |
| holes | 900 | 1.16 | 1.43 | over 30 | 1.92 | 2.43 |
| electrons | 300 | 0.304 | 0.341 | 1.19 | 0.425 | 0.482 |
| electrons | 600 | 0.313 | 0.350 | 1.56 | 0.448 | 0.503 |
| electrons | 900 | 0.322 | 0.359 | 2.06 | 0.470 | 0.518 |

A semilocal gap is too narrow, and that can make light carriers too light. As a check, the levels 0.04 Å⁻¹ to either side of each edge were calculated in r²SCAN and in the hybrid HSE06, both without spin–orbit coupling, though on different meshes, of 7×4×3 and 5×3×2. Bands that meet at an edge are averaged. Between the two edges' k-points the gap is 2.53 eV in r²SCAN and 3.32 eV in HSE06.

VASP printed this for the hybrid's density:

```
       N       E                     dE             d eps       ncg     rms          rms(c)
DAV:   1    -0.507627626712E+02   -0.50763E+02   -0.24349E+00  2380   0.108E+01    0.166E+01
DAV:   2    -0.507939113643E+02   -0.31149E-01   -0.30594E-01  2510   0.379E+00    0.148E+01
DAV:   3    -0.507697021190E+02    0.24209E-01   -0.41457E-02  3120   0.179E+00    0.125E+01
DAV:   4    -0.507634887942E+02    0.62133E-02   -0.19215E-02  2870   0.889E-01    0.964E+00
DAV:   5    -0.507615523717E+02    0.19364E-02   -0.33442E-03  3030   0.331E-01    0.735E+00
DAV:   6    -0.507602781688E+02    0.12742E-02   -0.55777E-04  2610   0.198E-01    0.547E+00
DAV:   7    -0.507595866675E+02    0.69150E-03   -0.27267E-04  2160   0.157E-01    0.409E+00
DAV:   8    -0.507592327776E+02    0.35389E-03   -0.12243E-04  1900   0.107E-01    0.307E+00
DAV:   9    -0.507590478455E+02    0.18493E-03   -0.66357E-05  1510   0.791E-02    0.230E+00
DAV:  10    -0.507589509266E+02    0.96919E-04   -0.47631E-05  1150   0.573E-02    0.173E+00
DAV:  11    -0.507589034455E+02    0.47481E-04   -0.47818E-05  1380   0.568E-02    0.130E+00
DAV:  12    -0.507588807538E+02    0.22692E-04   -0.30907E-05  1080   0.549E-02    0.975E-01
DAV:  13    -0.507588704682E+02    0.10286E-04   -0.25234E-05  1080   0.502E-02    0.731E-01
DAV:  14    -0.507588668963E+02    0.35719E-05   -0.20001E-05  1080   0.417E-02    0.549E-01
DAV:  15    -0.507588660731E+02    0.82323E-06   -0.15037E-05  1080   0.424E-02
   1 F= -.50758866E+02 E0= -.50758866E+02  d E =-.720634E-18
```

The levels in eV are:

| Carriers | Functional | At the edge | +axis 1 | +axis 2 | +axis 3 | −axis 1 | −axis 2 | −axis 3 |
| --- | --- | --- | --- | --- | --- | --- | --- | --- |
| holes | r²SCAN | 0.97620 | 0.96880 | 0.97150 | 0.97610 | 0.96880 | 0.97150 | 0.97610 |
| holes | HSE06 | 0.40130 | 0.39180 | 0.39620 | 0.40120 | 0.39180 | 0.39620 | 0.40120 |
| electrons | r²SCAN | 3.50170 | 3.52230 | 3.52010 | 3.50770 | 3.52230 | 3.52010 | 3.50770 |
| electrons | HSE06 | 3.71830 | 3.73980 | 3.73750 | 3.72450 | 3.73980 | 3.73750 | 3.72450 |

A rise is the mean of the two sides' distances from the edge, and a mass is 3.81 eV Å² × (0.04 Å⁻¹)² over it.

| Carriers | Along | Rise in r²SCAN (meV) | Rise in HSE06 (meV) | Mass in r²SCAN | Mass in HSE06 |
| --- | --- | --- | --- | --- | --- |
| holes | [−1 0 0] | 7.40 | 9.50 | 0.82 | 0.64 |
| holes | [0 1 0] | 4.70 | 5.10 | 1.3 | 1.2 |
| holes | [0 0 −1] | 0.10 | 0.10 | flat | flat |
| electrons | [0 1 0] | 20.60 | 21.50 | 0.30 | 0.28 |
| electrons | [−1 0 0] | 18.40 | 19.20 | 0.33 | 0.32 |
| electrons | [0 0 −1] | 6.00 | 6.20 | 1.0 | 0.98 |

At the edges HSE06 makes the holes 0.83 times as heavy and the electrons 0.96 times as heavy as r²SCAN does. The mobilities rest on r²SCAN's masses, and where polar phonons rule they go about as the mass to the power −3/2.

### Polarons

A carrier in a polar crystal polarises the ions round it, and drags that cloud along. The coupling comes from the gap between the electronic permittivity ε∞ and the static one ε₀, which were calculated with the infrared response:

```
    3.095     0.000     0.049
    0.000     3.153     0.000
    0.049     0.000     2.513
```

```
    8.543     0.000     0.278
    0.000     9.155     0.000
    0.278     0.000     5.262
```

For long waves along x, y and z the longitudinal modes are the zeros of ε(ω), and each contributes a part of 1/ε∞ − 1/ε₀, here divided by three for the mean over the directions. The strongest are:

| Wave along | Energy (meV) | Frequency (THz) | Part of 1/ε∞ − 1/ε₀ |
| --- | --- | --- | --- |
| y | 28.1 | 6.79 | 0.0489 |
| z | 39.4 | 9.53 | 0.0305 |
| x | 27.8 | 6.72 | 0.0265 |
| x | 28.7 | 6.94 | 0.0222 |
| z | 32.2 | 7.78 | 0.0165 |
| y | 4.6 | 1.11 | 0.0126 |
| z | 8.4 | 2.04 | 0.0117 |
| x | 9.9 | 2.39 | 0.0055 |
| z | 12.1 | 2.93 | 0.0055 |
| x | 6.4 | 1.54 | 0.0046 |
| x | 6.6 | 1.60 | 0.0040 |
| y | 21.3 | 5.16 | 0.0032 |
| y | 16.4 | 3.96 | 0.0030 |
| x | 21.4 | 5.17 | 0.0030 |
| z | 12.9 | 3.11 | 0.0023 |
| z | 5.6 | 1.36 | 0.0019 |
| x | 17.1 | 4.13 | 0.0014 |
| y | 2.6 | 0.64 | 0.0010 |

All of them add up to 0.2073. They are replaced by the one phonon that a slow carrier would absorb as often, which is 18.7 meV at 300 K.

For holes, with their conductivity mass at 300 K, Fröhlich's coupling is α = (1/ε∞ − 1/ε₀) √(m Ry/ħω) = 0.2073 × √(1.62 × 13.606/0.0187) = 7.12. Feynman's model ties the carrier by a spring to a second particle that stands for the cloud, and chooses its two frequencies v and w, in units of ω, to make the energy least. At 0 K they are 5.99 and 1.58, which binds the polaron by 155 meV. At 300 K the free energy is least for 14.90 and 6.27. The length √(ħ/mω) is 15.8 Å, so the radius is 15.8 × √(3v/(2(v² − w²))) = 5.5 Å. That is only a few atoms, so the continuum is marginal. The mass rises by a factor of about (v/w)² = 5.65, and Hellwarth and Biaggio's formula gives a mobility of 0.80 cm²/(V s).

For electrons, with their conductivity mass at 300 K, Fröhlich's coupling is α = (1/ε∞ − 1/ε₀) √(m Ry/ħω) = 0.2073 × √(0.425 × 13.606/0.0187) = 3.64. Feynman's model ties the carrier by a spring to a second particle that stands for the cloud, and chooses its two frequencies v and w, in units of ω, to make the energy least. At 0 K they are 3.57 and 2.44, which binds the polaron by 72.1 meV. At 300 K the free energy is least for 11.31 and 7.85. The length √(ħ/mω) is 30.9 Å, so the radius is 30.9 × √(3v/(2(v² − w²))) = 16 Å. That spans many atoms, so the continuum applies. The mass rises by a factor of about (v/w)² = 2.08, and Hellwarth and Biaggio's formula gives a mobility of 14 cm²/(V s).

| Carriers | T (K) | Phonon (meV) | α | v | w | Radius (Å) | Mobility (cm²/(V s)) |
| --- | --- | --- | --- | --- | --- | --- | --- |
| holes | 300 | 18.7 | 7.12 | 14.90 | 6.27 | 5.5 | 0.80 |
| holes | 600 | 18.7 | 7.12 | 24.70 | 14.17 | 4.8 | none |
| holes | 900 | 18.6 | 7.13 | 34.68 | 22.47 | 4.3 | none |
| electrons | 300 | 18.7 | 3.64 | 11.31 | 7.85 | 16 | 14 |
| electrons | 600 | 18.7 | 3.64 | 20.82 | 16.20 | 13 | 11 |
| electrons | 900 | 18.6 | 3.65 | 30.40 | 24.85 | 12 | 9.3 |

The model takes one round, parabolic band, with its mass at 300 K in every row, and one phonon, and leaves out the short-range pull of the lattice, which can trap a carrier even where the radius is large.

### The undoped crystal, and its dopants

A band holds carriers as N = 2(m kT/2πħ²)^(3/2) levels at its edge would, with m the density-of-states mass above. Heat then excites nᵢ = √(N_c N_v) exp(−E_g/2kT) of each kind. The gap is 2.510 + 2.628 = 5.138 eV, with the correction from the dielectric-dependent hybrid of r²SCAN, and is kept at its value for atoms at rest. Hybrids differ in how much exact exchange they mix in, and so in the gap. In the check of the masses above, HSE06 widens it by 3.317 − 2.526 = 0.791 eV. That would multiply nᵢ at 300 K by exp((2.628 − 0.791) eV/2kT), which is about 2.7×10¹⁵, and shows how uncertain nᵢ is.

| T (K) | N_c (per cm³) | N_v (per cm³) | E_g/2kT | nᵢ (per cm³) | Fermi level above the valence top (eV) |
| --- | --- | --- | --- | --- | --- |
| 300 | 8.40×10¹⁸ | 1.20×10²⁰ | 99.37 | 2.21×10⁻²⁴ | 2.603 |
| 600 | 2.53×10¹⁹ | 2.78×10²⁰ | 49.69 | 0.0222 | 2.631 |
| 900 | 4.86×10¹⁹ | 4.95×10²⁰ | 33.12 | 6.39×10⁵ | 2.659 |

A singly charged acceptor that kept the band's shape would hold one of its holes as a hydrogen atom does. With the mean static permittivity of 7.653, it is bound by 13.606 eV × 1.62/7.653² = 377 meV, at a radius of 0.529 Å × 7.653/1.62 = 2.5 Å. That is under 5 Å, too small for this picture, so the real level depends on the dopant and is likely to be deep.

A singly charged donor that kept the band's shape would hold one of its electrons as a hydrogen atom does. With the mean static permittivity of 7.653, it is bound by 13.606 eV × 0.425/7.653² = 98.7 meV, at a radius of 0.529 Å × 7.653/0.425 = 9.5 Å.

Doping fills the band, which moves the absorption edge up once the Fermi level is inside it, and the free carriers reflect light below their plasma energy ħ√((σ/τ)/(ε_vac ε∞)), where ε_vac is the vacuum's permittivity. Carriers with a mass over 3 are left out. With a mean ε∞ of 2.92, at 300 K:

| Carriers | Per cm³ | Fermi level into the band (eV) | Mean σ/τ (10¹⁶ S/(m s)) | Plasma energy (eV) |
| --- | --- | --- | --- | --- |
| holes | 10¹⁸ | −0.124 | 1.74 | 0.0171 |
| holes | 10¹⁹ | −0.063 | 17.4 | 0.0540 |
| holes | 10²⁰ | +0.007 | 174 | 0.171 |
| holes | 10²¹ | +0.148 | 1470 | 0.496 |
| electrons | 10¹⁸ | −0.054 | 6.63 | 0.0333 |
| electrons | 10¹⁹ | +0.015 | 65.8 | 0.105 |
| electrons | 10²⁰ | +0.147 | 609 | 0.319 |

### The Hall effect

With one kind of carrier alone, a Hall measurement gives n/r in place of the carriers' density n. With one time between collisions, the factor r is 1 for a single parabolic band, and departs from it where bands are warped or where light and heavy carriers conduct together. The sums were taken on a mesh of 125×63×49. For each carrier, S is the sum of v²(−∂f/∂E) along an axis, in 1/mₑ, and A is that of the slopes times the band's curvature in the plane of two axes, in 1/mₑ². For a field along axis 3, r₃ = A₁₂/(S₁S₂), and likewise for the others. None is given where the carriers would have to move along an axis with a mass over 3, since they would hop. A time that changes with energy would raise r.

For holes, axes 1, 2 and 3 lie along [−1 0 0], [0 1 0] and [0 0 −1].

| T (K) | Per cm³ | S₁ | S₂ | S₃ | A₂₃ | A₁₃ | A₁₂ | r₃ |
| --- | --- | --- | --- | --- | --- | --- | --- | --- |
| 300 | 10¹⁷ | 1.098 | 0.7497 | 0.001051 | 8.199×10⁻⁴ | 0.001371 | 0.8642 | 1.05 |
| 300 | 10¹⁹ | 1.099 | 0.7509 | 0.001009 | 7.795×10⁻⁴ | 0.001321 | 0.8640 | 1.05 |
| 300 | 10²⁰ | 1.095 | 0.7584 | 7.310×10⁻⁴ | 4.605×10⁻⁴ | 9.638×10⁻⁴ | 0.8568 | 1.03 |
| 600 | 10¹⁷ | 0.9885 | 0.7308 | 7.545×10⁻⁴ | 2.941×10⁻⁴ | 8.965×10⁻⁴ | 0.7428 | 1.03 |
| 600 | 10¹⁹ | 0.9868 | 0.7305 | 7.501×10⁻⁴ | 2.862×10⁻⁴ | 8.895×10⁻⁴ | 0.7409 | 1.03 |
| 600 | 10²⁰ | 0.9707 | 0.7272 | 7.218×10⁻⁴ | 2.267×10⁻⁴ | 8.393×10⁻⁴ | 0.7233 | 1.02 |
| 900 | 10¹⁷ | 0.8609 | 0.7002 | 6.232×10⁻⁴ | 2.401×10⁻⁴ | 7.069×10⁻⁴ | 0.6127 | 1.02 |
| 900 | 10¹⁹ | 0.8595 | 0.6999 | 6.215×10⁻⁴ | 2.387×10⁻⁴ | 7.044×10⁻⁴ | 0.6111 | 1.02 |
| 900 | 10²⁰ | 0.8462 | 0.6968 | 6.080×10⁻⁴ | 2.288×10⁻⁴ | 6.837×10⁻⁴ | 0.5975 | 1.01 |

For electrons, axes 1, 2 and 3 lie along [0 −1 0], [1 0 0] and [0 0 1].

| T (K) | Per cm³ | S₁ | S₂ | S₃ | A₂₃ | A₁₃ | A₁₂ | r₁ | r₂ | r₃ |
| --- | --- | --- | --- | --- | --- | --- | --- | --- | --- | --- |
| 300 | 10¹⁷ | 3.286 | 2.931 | 0.8436 | 2.476 | 2.775 | 9.782 | 1.00 | 1.00 | 1.02 |
| 300 | 10¹⁹ | 3.274 | 2.922 | 0.8066 | 2.360 | 2.642 | 9.670 | 1.00 | 1.00 | 1.01 |
| 300 | 10²⁰ | 3.153 | 2.816 | 0.5089 | 1.421 | 1.586 | 8.917 | 0.99 | 0.99 | 1.00 |
| 600 | 10¹⁷ | 3.200 | 2.858 | 0.6395 | 1.837 | 2.054 | 9.222 | 1.01 | 1.00 | 1.01 |
| 600 | 10¹⁹ | 3.188 | 2.849 | 0.6134 | 1.756 | 1.962 | 9.150 | 1.00 | 1.00 | 1.01 |
| 600 | 10²⁰ | 3.101 | 2.773 | 0.4166 | 1.151 | 1.281 | 8.637 | 1.00 | 0.99 | 1.00 |
| 900 | 10¹⁷ | 3.110 | 2.783 | 0.4849 | 1.364 | 1.520 | 8.723 | 1.01 | 1.01 | 1.01 |
| 900 | 10¹⁹ | 3.102 | 2.776 | 0.4682 | 1.313 | 1.462 | 8.672 | 1.01 | 1.01 | 1.01 |
| 900 | 10²⁰ | 3.027 | 2.713 | 0.3433 | 0.9332 | 1.034 | 8.262 | 1.00 | 0.99 | 1.01 |

### Limits

A mass's error bar is its largest change when a tenth of the k-points is left out of the fit. That covers the sampling alone, and not the functional or the model. Along [0 0 1] the holes' mass is over 3, so their motion that way would be by hopping, and band transport's values along it aren't to be believed. No Boltzmann mobility is given. It would need the elastic constants of this cell from DFT. Whether the crystal can be doped is a question for its defects.

## Thermoelectric transport in CsRbAgBrF2 (S107)

The bands are VASP's, in r²SCAN, with a Hubbard U where the polymorph has one.

The values are those of state S130, which stands for the polymorph. The bands, and any rates of scattering, are those of the calculation of the carriers.

### From the bands alone

The Seebeck coefficient S is the mean entropy that a carrier takes with it, over its charge. It depends on how the time between collisions changes with energy, and not on its size, so with few carriers, all of one kind, the bands nearly settle it. Rigid bands are filled to each doping. Two simple models show how much it hangs on the scattering: one time for all carriers, and a rate in proportion to the density of states, as sound waves give. σ/τ is the conductivity for each second of that one time. A mean S is tr(σS)/tr σ, in which each direction counts by its conductivity, so off-diagonal terms can put it outside the three entries shown. The second model's rate can turn the sign of S, which is that model's doing and no prediction. Where heat excites about as many carriers as the doping gives, electrons and holes cancel in S, which then hangs on the gap and on the ratio of their times.

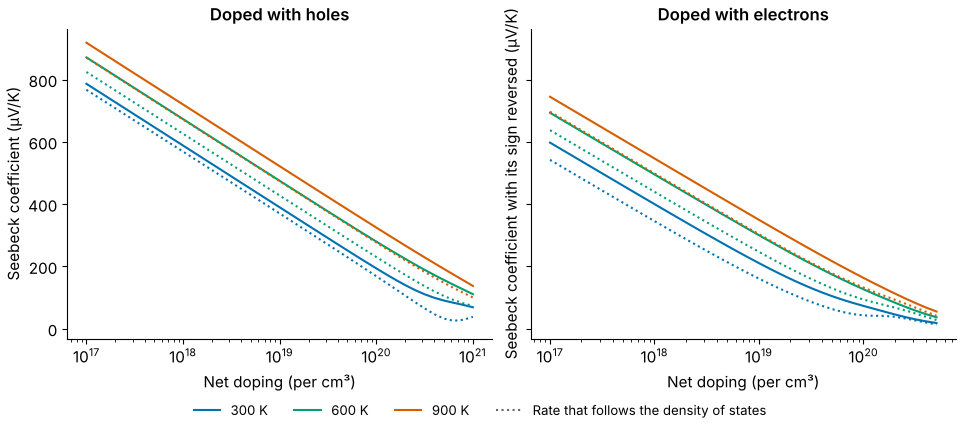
The Seebeck coefficient of CsRbAgBrF2 (S107) from its bands alone, for grains side by side. Solid lines give every carrier the same time between collisions, and dotted ones a rate of scattering in proportion to the density of states.

With holes, BoltzTraP2's sums give the following, with S in μV/K:

| T (K) | Net doping per cm³ | Fermi level into the band (eV) | S xx | S yy | S zz | Mean S | Mean S in the second model | σ/τ (S/(m s)) |
| --- | --- | --- | --- | --- | --- | --- | --- | --- |
| 300 | 10¹⁷ | −0.183 | +784 | +790 | +721 | +787 | +767 | 1.74×10¹⁵ |
| 300 | 3×10¹⁷ | −0.155 | +689 | +695 | +627 | +692 | +673 | 5.21×10¹⁵ |
| 300 | 10¹⁸ | −0.124 | +586 | +592 | +523 | +588 | +569 | 1.74×10¹⁶ |
| 300 | 3×10¹⁸ | −0.095 | +491 | +497 | +429 | +494 | +474 | 5.21×10¹⁶ |
| 300 | 10¹⁹ | −0.063 | +387 | +393 | +327 | +390 | +370 | 1.74×10¹⁷ |
| 300 | 3×10¹⁹ | −0.032 | +293 | +299 | +238 | +296 | +275 | 5.22×10¹⁷ |
| 300 | 10²⁰ | +0.007 | +191 | +198 | +165 | +194 | +169 | 1.74×10¹⁸ |
| 300 | 3×10²⁰ | +0.059 | +111 | +118 | +175 | +113 | +70 | 5.09×10¹⁸ |
| 300 | 10²¹ | +0.148 | +64 | +75 | +37 | +69 | +38 | 1.47×10¹⁹ |
| 600 | 10¹⁷ | −0.410 | +865 | +880 | +855 | +871 | +824 | 1.62×10¹⁵ |
| 600 | 3×10¹⁷ | −0.353 | +770 | +786 | +761 | +777 | +730 | 4.85×10¹⁵ |
| 600 | 10¹⁸ | −0.291 | +666 | +682 | +657 | +673 | +626 | 1.62×10¹⁶ |
| 600 | 3×10¹⁸ | −0.234 | +572 | +588 | +563 | +579 | +531 | 4.85×10¹⁶ |
| 600 | 10¹⁹ | −0.171 | +468 | +484 | +460 | +475 | +428 | 1.61×10¹⁷ |
| 600 | 3×10¹⁹ | −0.113 | +374 | +390 | +367 | +381 | +333 | 4.83×10¹⁷ |
| 600 | 10²⁰ | −0.045 | +273 | +289 | +270 | +280 | +230 | 1.60×10¹⁸ |
| 600 | 3×10²⁰ | +0.027 | +185 | +203 | +184 | +193 | +141 | 4.65×10¹⁸ |
| 600 | 10²¹ | +0.134 | +100 | +124 | +60 | +111 | +73 | 1.42×10¹⁹ |
| 900 | 10¹⁷ | −0.660 | +907 | +932 | +896 | +918 | +870 | 1.47×10¹⁵ |
| 900 | 3×10¹⁷ | −0.575 | +813 | +837 | +801 | +824 | +776 | 4.40×10¹⁵ |
| 900 | 10¹⁸ | −0.481 | +709 | +733 | +698 | +720 | +672 | 1.47×10¹⁶ |
| 900 | 3×10¹⁸ | −0.396 | +615 | +639 | +603 | +625 | +577 | 4.40×10¹⁶ |
| 900 | 10¹⁹ | −0.302 | +511 | +535 | +500 | +522 | +474 | 1.47×10¹⁷ |
| 900 | 3×10¹⁹ | −0.216 | +417 | +441 | +406 | +428 | +379 | 4.39×10¹⁷ |
| 900 | 10²⁰ | −0.118 | +314 | +338 | +303 | +325 | +277 | 1.45×10¹⁸ |
| 900 | 3×10²⁰ | −0.021 | +222 | +247 | +209 | +233 | +187 | 4.25×10¹⁸ |
| 900 | 10²¹ | +0.110 | +124 | +152 | +104 | +138 | +100 | 1.31×10¹⁹ |

With four different tenths of the k-points left out of the fit, the mean S at 300 K and 10¹⁹ holes per cm³ is +390.1, +389.8, +390.0 and +389.7.

With electrons, BoltzTraP2's sums give the following, with S in μV/K:

| T (K) | Net doping per cm³ | Fermi level into the band (eV) | S xx | S yy | S zz | Mean S | Mean S in the second model | σ/τ (S/(m s)) |
| --- | --- | --- | --- | --- | --- | --- | --- | --- |
| 300 | 10¹⁷ | −0.114 | −600 | −600 | −581 | −598 | −542 | 6.63×10¹⁵ |
| 300 | 3×10¹⁷ | −0.086 | −505 | −505 | −487 | −503 | −448 | 1.99×10¹⁶ |
| 300 | 10¹⁸ | −0.054 | −402 | −402 | −384 | −400 | −346 | 6.63×10¹⁶ |
| 300 | 3×10¹⁸ | −0.023 | −310 | −310 | −291 | −308 | −254 | 1.99×10¹⁷ |
| 300 | 10¹⁹ | +0.015 | −213 | −213 | −192 | −211 | −161 | 6.58×10¹⁷ |
| 300 | 3×10¹⁹ | +0.063 | −136 | −136 | −111 | −134 | −89 | 1.94×10¹⁸ |
| 300 | 10²⁰ | +0.147 | −76 | −76 | −35 | −73 | −43 | 6.09×10¹⁸ |
| 300 | 3×10²⁰ | +0.295 | −33 | −32 | −2 | −32 | −28 | 1.65×10¹⁹ |
| 600 | 10¹⁷ | −0.286 | −698 | −698 | −653 | −693 | −638 | 6.29×10¹⁵ |
| 600 | 3×10¹⁷ | −0.229 | −603 | −603 | −558 | −599 | −543 | 1.89×10¹⁶ |
| 600 | 10¹⁸ | −0.166 | −499 | −500 | −454 | −495 | −440 | 6.29×10¹⁶ |
| 600 | 3×10¹⁸ | −0.108 | −406 | −406 | −360 | −401 | −346 | 1.88×10¹⁷ |
| 600 | 10¹⁹ | −0.041 | −304 | −305 | −258 | −300 | −247 | 6.25×10¹⁷ |
| 600 | 3×10¹⁹ | +0.028 | −216 | −217 | −166 | −212 | −163 | 1.85×10¹⁸ |
| 600 | 10²⁰ | +0.131 | −130 | −130 | −72 | −127 | −94 | 5.91×10¹⁸ |
| 600 | 3×10²⁰ | +0.292 | −63 | −62 | −12 | −61 | −51 | 1.63×10¹⁹ |
| 900 | 10¹⁷ | −0.480 | −749 | −749 | −690 | −745 | −697 | 5.99×10¹⁵ |
| 900 | 3×10¹⁷ | −0.394 | −655 | −655 | −596 | −650 | −602 | 1.80×10¹⁶ |
| 900 | 10¹⁸ | −0.301 | −551 | −551 | −492 | −547 | −499 | 5.99×10¹⁶ |
| 900 | 3×10¹⁸ | −0.214 | −457 | −457 | −397 | −452 | −405 | 1.79×10¹⁷ |
| 900 | 10¹⁹ | −0.117 | −354 | −354 | −294 | −350 | −304 | 5.96×10¹⁷ |
| 900 | 3×10¹⁹ | −0.022 | −262 | −262 | −201 | −258 | −216 | 1.77×10¹⁸ |
| 900 | 10²⁰ | +0.105 | −167 | −167 | −102 | −163 | −132 | 5.72×10¹⁸ |
| 900 | 3×10²⁰ | +0.285 | −88 | −87 | −29 | −86 | −71 | 1.59×10¹⁹ |

With four different tenths of the k-points left out of the fit, the mean S at 300 K and 10¹⁹ electrons per cm³ is −210.9, −210.8, −210.9 and −210.8.

### Limits

The error bar on a Seebeck coefficient from the bands alone is its largest change when a tenth of the k-points is left out of the fit. That covers the sampling alone, and not the functional or the model. At the edges HSE06 makes the holes 0.83 times as heavy and the electrons 0.96 times as heavy as r²SCAN does. The mobilities rest on r²SCAN's masses, and where polar phonons rule they go about as the mass to the power −3/2. Along [0 0 1] the holes' mass is over 3, so their motion that way would be by hopping, and band transport's values along it aren't to be believed. No power factor is given. It would need the elastic constants of this cell from DFT. The bands are taken as rigid, and as they are at 0 K. Whether the crystal can be doped so far, or survives these temperatures, isn't decided here.
